# Simulated properties of Os5Pd3, polymorph S4

Os5Pd3 is treated as an alloy, with no charges. A structure search gave the polymorphs and their orderings their names. “The learned potential” is the interatomic potential of that search. PET-MAD and PET-OMat are open learned potentials, and are named wherever they're used. Our DFT code, like VASP, is a plane-wave DFT code. These logs supplement a report on the compound, whose other calculations supply the inputs that aren't derived here.

S4, an ordered state, as relaxed in r²SCAN+rVV10 with no U, in fractional coordinates:
P3m1; a 2.734, b 2.734, c 35.228, α 90.0, β 90.0, γ 120.0
Pd 1b 0.333 0.667 0.714
Pd 1b 0.333 0.667 0.584
Pd 1c 0.667 0.333 0.649
Pd 1a 0.000 0.000 0.779
Pd 1b 0.333 0.667 0.844
Pd 1a 0.000 0.000 0.909
Os 1c 0.667 0.333 0.216
Os 1a 0.000 0.000 0.032
Os 1c 0.667 0.333 0.093
Os 1a 0.000 0.000 0.155
Os 1c 0.667 0.333 0.461
Os 1a 0.000 0.000 0.277
Os 1c 0.667 0.333 0.338
Os 1a 0.000 0.000 0.400
Os 1a 0.000 0.000 0.520
Os 1c 0.667 0.333 0.972
Os has 12 neighbours at 2.63–2.75 Å; Pd has 12 neighbours at 2.72–2.79 Å.

A calculation below may use another cell or other axes, or relax the structure again.

## Charges and bonding of Os5Pd3 in polymorph S4

It is one ordered structure, in space group P3m1.

Bader's analysis divides space at the surfaces across which the electron density has no gradient, so that each nucleus has a basin. The basins were found in the density of all electrons, rebuilt from the projector-augmented waves, with the weights of Yu and Trinkle in critic2. The smooth valence density was then added up in them, since a grid can't resolve the cusps at the nuclei.

The cell has 16 atoms, and these vectors in Å, which fix the axes x, y and z and all fractional coordinates: a₁ = (2.7336, 0.0000, 0.0000); a₂ = (-1.3668, 2.3673, 0.0000); a₃ = (0.0000, 0.0000, 35.2284). The density is that of r²SCAN+rVV10 in VASP at 600 eV, on a 14×14×1 mesh of k-points, and is tabulated on a grid of 40×40×512 points.

```
       N       E                     dE             d eps       ncg     rms          rms(c)
DAV:   1     0.597991290077E+04    0.59799E+04   -0.18116E+05  7488   0.244E+03
DAV:   2    -0.374329455553E+02   -0.60173E+04   -0.57788E+04  7240   0.102E+03
DAV:   3    -0.785643372353E+03   -0.74821E+03   -0.70815E+03 11976   0.398E+02
DAV:   4    -0.841037457818E+03   -0.55394E+02   -0.52315E+02 12256   0.119E+02
DAV:   5    -0.847357714093E+03   -0.63203E+01   -0.59977E+01 12368   0.254E+01
DAV:   6    -0.848576268520E+03   -0.12186E+01   -0.11450E+01 12576   0.811E+00    0.234E+02
DAV:   7    -0.674366918679E+03    0.17421E+03   -0.58610E+01  9992   0.522E+01    0.202E+02
DAV:   8    -0.799748044514E+03   -0.12538E+03   -0.21203E+02 12440   0.958E+01    0.204E+02
DAV:   9    -0.675578667874E+03    0.12417E+03   -0.23908E+02 10672   0.548E+01    0.117E+02
DAV:  10    -0.671564352029E+03    0.40143E+01   -0.11986E+02 11064   0.437E+01    0.674E+01
DAV:  11    -0.674466911025E+03   -0.29026E+01   -0.45738E+01 10140   0.237E+01    0.339E+01
DAV:  12    -0.671274377998E+03    0.31925E+01   -0.64654E+00 11408   0.136E+01    0.350E+01
DAV:  13    -0.667274625954E+03    0.39998E+01   -0.10785E+01 11392   0.288E+01    0.295E+01
DAV:  14    -0.666894367482E+03    0.38026E+00   -0.27741E+00  9906   0.639E+00    0.283E+01
DAV:  15    -0.667211242249E+03   -0.31687E+00   -0.39861E-01 12472   0.200E+00    0.283E+01
DAV:  16    -0.668221155220E+03   -0.10099E+01   -0.15597E+00 11696   0.490E+00    0.291E+01
DAV:  17    -0.667287947246E+03    0.93321E+00   -0.84290E-01 10968   0.340E+00    0.268E+01
DAV:  18    -0.666545567310E+03    0.74238E+00   -0.74336E+00 10328   0.118E+01    0.224E+01
DAV:  19    -0.667160966963E+03   -0.61540E+00   -0.29746E+00 10312   0.747E+00    0.183E+01
DAV:  20    -0.666192400545E+03    0.96857E+00   -0.27553E+00 10448   0.946E+00    0.150E+01
DAV:  21    -0.665614225253E+03    0.57818E+00   -0.97324E-01 10072   0.652E+00    0.123E+01
DAV:  22    -0.665526445211E+03    0.87780E-01   -0.16275E-01 11392   0.177E+00    0.114E+01
DAV:  23    -0.664973605419E+03    0.55284E+00   -0.46280E-01 10016   0.482E+00    0.898E+00
DAV:  24    -0.664791722768E+03    0.18188E+00   -0.33802E-01 12040   0.344E+00    0.792E+00
DAV:  25    -0.664635787009E+03    0.15594E+00   -0.24002E-01  9888   0.283E+00    0.644E+00
DAV:  26    -0.664499055620E+03    0.13673E+00   -0.11656E-01 10944   0.217E+00    0.496E+00
DAV:  27    -0.664409143398E+03    0.89912E-01   -0.17748E-01 12274   0.199E+00    0.337E+00
DAV:  28    -0.664538265081E+03   -0.12912E+00   -0.54370E-01 11944   0.257E+00    0.495E+00
DAV:  29    -0.664332358021E+03    0.20591E+00   -0.35465E-01 10678   0.338E+00    0.204E+00
DAV:  30    -0.664336509015E+03   -0.41510E-02   -0.51004E-02  9802   0.910E-01    0.174E+00
DAV:  31    -0.664339187779E+03   -0.26788E-02   -0.36002E-03 11572   0.269E-01    0.176E+00
DAV:  32    -0.664337396023E+03    0.17918E-02   -0.65892E-03 11232   0.434E-01    0.174E+00
DAV:  33    -0.664326702073E+03    0.10694E-01   -0.21231E-02 11000   0.766E-01    0.109E+00
DAV:  34    -0.664323506779E+03    0.31953E-02   -0.14328E-02 10808   0.740E-01    0.104E+00
DAV:  35    -0.664321778441E+03    0.17283E-02   -0.15498E-03 11824   0.169E-01    0.946E-01
DAV:  36    -0.664321059473E+03    0.71897E-03   -0.11117E-03 11528   0.150E-01    0.818E-01
DAV:  37    -0.664322173880E+03   -0.11144E-02   -0.53426E-03 10072   0.447E-01    0.838E-01
DAV:  38    -0.664320846381E+03    0.13275E-02   -0.13102E-03 11904   0.178E-01    0.678E-01
DAV:  39    -0.664318653698E+03    0.21927E-02   -0.37441E-03 12080   0.219E-01    0.459E-01
DAV:  40    -0.664319665942E+03   -0.10122E-02   -0.59099E-04 10216   0.124E-01    0.471E-01
DAV:  41    -0.664318693673E+03    0.97227E-03   -0.18765E-03 10480   0.232E-01    0.365E-01
DAV:  42    -0.664319030335E+03   -0.33666E-03   -0.45400E-04 10938   0.964E-02    0.343E-01
DAV:  43    -0.664318931108E+03    0.99227E-04   -0.37529E-05  8128   0.305E-02    0.335E-01
DAV:  44    -0.664319073751E+03   -0.14264E-03   -0.62969E-05  4472   0.413E-02    0.336E-01
DAV:  45    -0.664318611767E+03    0.46198E-03   -0.17835E-03 11096   0.164E-01    0.210E-01
DAV:  46    -0.664318752359E+03   -0.14059E-03   -0.18962E-04 10280   0.664E-02    0.224E-01
DAV:  47    -0.664318762294E+03   -0.99350E-05   -0.10729E-05  5504   0.195E-02    0.223E-01
DAV:  48    -0.664318759613E+03    0.26812E-05   -0.27464E-06  4316   0.118E-02
   1 F= -.66431876E+03 E0= -.66426992E+03  d E =-.976719E-01
```

This is critic2's table, with the atoms in order of atomic number. Volumes are in bohr³, each of 0.14818 Å³. The last column has the valence electrons in each basin, and the columns cp, ncp and mult, which label the sites, aren't used. Nor are Pop and Lap, the sums of the whole density and its Laplacian, which the cusps spoil.

```
* Integrated atomic properties
# Integrable properties 1 to 4
# Id   cp   ncp   Name  Z   mult     Volume            Pop             Lap          electrons
  1    1    1      Pd   46  --   9.97729388E+01  4.43685011E+01  6.38296056E-01  1.79986352E+01
  2    2    2      Pd   46  --   9.70464762E+01  4.44585867E+01 -3.61307505E-01  1.80621580E+01
  3    3    3      Pd   46  --   1.00416103E+02  4.42708149E+01 -2.48700715E-01  1.80306087E+01
  4    4    4      Pd   46  --   1.00180316E+02  1.15855147E+02  2.57465736E+00  1.80046993E+01
  5    5    5      Pd   46  --   1.00642312E+02  4.43149326E+01 -3.70712739E+00  1.80340191E+01
  6    6    6      Pd   46  --   9.61200962E+01  4.51367414E+01  1.06779809E+00  1.80602567E+01
  7    7    7      Os   76  --   9.39292580E+01  6.96158963E+01  2.03109990E-03  1.59957730E+01
  8    8    8      Os   76  --   9.24576958E+01  7.81375451E+01 -4.51224499E-03  1.59550517E+01
  9    9    9      Os   76  --   9.45996670E+01  7.06467778E+01  4.72614774E-03  1.60149959E+01
  10   10   10     Os   76  --   9.43923508E+01  9.22725615E+01 -5.63460917E-03  1.60006758E+01
  11   11   11     Os   76  --   9.25382484E+01  7.25985435E+01 -1.53856360E-02  1.59572336E+01
  12   12   12     Os   76  --   9.39209505E+01  8.08775139E+01 -2.69656440E-03  1.59962695E+01
  13   13   13     Os   76  --   9.44181995E+01  7.32301309E+01  3.66530953E-03  1.60015494E+01
  14   14   14     Os   76  --   9.45256923E+01  7.48785244E+01  4.06645317E-03  1.60128672E+01
  15   15   15     Os   76  --   9.72334279E+01  7.43365341E+01  4.14968571E-02  1.59387097E+01
  16   16   16     Os   76  --   9.62415221E+01  7.19593421E+01  8.62729217E-03  1.59364976E+01
------------------------------------------------------------------------------------------------
  Sum                            1.53843525E+03  1.09695809E+03  1.08691528E-11  2.68000000E+02
```

critic2 took 1.8 s, reading the grids included, with 16 threads (Intel(R) Xeon(R) Processor @ 2.80GHz).

The basins hold 268.000 of the cell's 268 valence electrons, and fill 227.97 of its 227.97 Å³. An atom's charge is the valence count that the calculation gives it, less the electrons N in its basin. Its radius is that of a sphere of the basin's volume.

| Site | Atoms | Fractional position | Valence | N | Charge (e) | Volume (Å³) | Radius (Å) |
| --- | --- | --- | --- | --- | --- | --- | --- |
| Pd1 | 1 | 0.333 0.667 0.714 | 18 | 17.999 | +0.001 | 14.78 | 1.52 |
| Pd2 | 1 | 0.333 0.667 0.584 | 18 | 18.062 | -0.062 | 14.38 | 1.51 |
| Pd3 | 1 | 0.667 0.333 0.649 | 18 | 18.031 | -0.031 | 14.88 | 1.53 |
| Pd4 | 1 | 0.000 0.000 0.779 | 18 | 18.005 | -0.005 | 14.85 | 1.52 |
| Pd5 | 1 | 0.333 0.667 0.844 | 18 | 18.034 | -0.034 | 14.91 | 1.53 |
| Pd6 | 1 | 0.000 0.000 0.909 | 18 | 18.060 | -0.060 | 14.24 | 1.50 |
| Os1 | 1 | 0.667 0.333 0.216 | 16 | 15.996 | +0.004 | 13.92 | 1.49 |
| Os2 | 1 | 0.000 0.000 0.032 | 16 | 15.955 | +0.045 | 13.70 | 1.48 |
| Os3 | 1 | 0.667 0.333 0.093 | 16 | 16.015 | -0.015 | 14.02 | 1.50 |
| Os4 | 1 | 0.000 0.000 0.155 | 16 | 16.001 | -0.001 | 13.99 | 1.49 |
| Os5 | 1 | 0.667 0.333 0.461 | 16 | 15.957 | +0.043 | 13.71 | 1.48 |
| Os6 | 1 | 0.000 0.000 0.277 | 16 | 15.996 | +0.004 | 13.92 | 1.49 |
| Os7 | 1 | 0.667 0.333 0.338 | 16 | 16.002 | -0.002 | 13.99 | 1.49 |
| Os8 | 1 | 0.000 0.000 0.400 | 16 | 16.013 | -0.013 | 14.01 | 1.50 |
| Os9 | 1 | 0.000 0.000 0.520 | 16 | 15.939 | +0.061 | 14.41 | 1.51 |
| Os10 | 1 | 0.667 0.333 0.972 | 16 | 15.937 | +0.063 | 14.26 | 1.50 |

For an error bar the charges were found again in r²SCAN with lighter settings: 500 eV, a 10×10×1 mesh, a grid of 36×36×432 points and no rVV10.

```
* Integrated atomic properties
# Integrable properties 1 to 4
# Id   cp   ncp   Name  Z   mult     Volume            Pop             Lap          electrons
  1    1    1      Pd   46  --   9.97707563E+01  4.44359628E+01 -2.57537733E+00  1.79993175E+01
  2    2    2      Pd   46  --   9.70189362E+01  4.42644616E+01  3.44634118E+00  1.80602991E+01
  3    3    3      Pd   46  --   1.00468861E+02  4.42643634E+01 -1.98869482E+00  1.80326299E+01
  4    4    4      Pd   46  --   1.00210629E+02  4.44499309E+01  1.32722853E-01  1.80077705E+01
  5    5    5      Pd   46  --   1.00690807E+02  5.48593414E+01  7.53532768E+00  1.80336264E+01
  6    6    6      Pd   46  --   9.60313557E+01  7.38158633E+01 -7.31114625E+00  1.80576332E+01
  7    7    7      Os   76  --   9.39486027E+01  8.51824293E+01 -7.95961885E-02  1.59963302E+01
  8    8    8      Os   76  --   9.23969458E+01  8.46969670E+01 -9.62452731E-01  1.59524146E+01
  9    9    9      Os   76  --   9.46077872E+01  8.51480882E+01  6.97457130E-01  1.60144472E+01
  10   10   10     Os   76  --   9.44155780E+01  9.01904632E+01  2.53202324E-01  1.60029593E+01
  11   11   11     Os   76  --   9.25025337E+01  1.50537858E+03  1.03573317E+00  1.59557601E+01
  12   12   12     Os   76  --   9.39231580E+01  7.41482385E+01 -1.51747497E+00  1.59959546E+01
  13   13   13     Os   76  --   9.44259649E+01  2.29667167E+03  2.22185281E+00  1.60031003E+01
  14   14   14     Os   76  --   9.45381733E+01  7.44803619E+01 -7.09076131E-01  1.60123583E+01
  15   15   15     Os   76  --   9.72103443E+01  1.00467793E+02 -2.87318688E+00  1.59379446E+01
  16   16   16     Os   76  --   9.62748217E+01  9.11470795E+02  2.69436815E+00  1.59374534E+01
------------------------------------------------------------------------------------------------
  Sum                            1.53843525E+03  5.61392531E+03 -6.13436413E-10  2.67999999E+02
```

critic2 took 1.5 s, reading the grids included, with 16 threads (AMD EPYC).

The error bar is the size of the change in each element's mean. It covers the settings, but neither the functional nor the choice of how to divide space.

| Element | First run (e) | Lighter settings (e) | ± |
| --- | --- | --- | --- |
| Os | +0.019 | +0.019 | 0.000 |
| Pd | -0.032 | -0.032 | 0.000 |

Hirshfeld's rule divides space otherwise. It shares the density at each point among the atoms in proportion to their free, neutral densities, and usually gives smaller charges. Here it was applied to the smooth valence density of the first run.

```
* Integrated atomic properties
# Integrable properties 1 to 4
# Id   cp   ncp   Name  Z   mult     Volume            Pop             Lap          electrons
  1    1    1      Pd   46  --   9.98008391E+01  4.43699240E+01  5.37161901E-02  1.80000457E+01
  2    2    2      Pd   46  --   9.38410808E+01  4.42926171E+01 -6.01484932E-01  1.78944965E+01
  3    3    3      Pd   46  --   9.99273712E+01  4.42524066E+01 -2.87471405E-02  1.80122024E+01
  4    4    4      Pd   46  --   1.00076713E+02  1.15851142E+02 -1.10486237E-01  1.80007893E+01
  5    5    5      Pd   46  --   1.00119675E+02  4.42954809E+01  2.02765440E-02  1.80145133E+01
  6    6    6      Pd   46  --   9.29801308E+01  4.49680647E+01 -6.26900544E-01  1.78896363E+01
  7    7    7      Os   76  --   9.39948829E+01  6.96197073E+01  2.21892710E-02  1.59995083E+01
  8    8    8      Os   76  --   9.30622615E+01  7.81733906E+01  2.35882996E-02  1.59910991E+01
  9    9    9      Os   76  --   9.44236209E+01  7.06364927E+01  5.02665129E-03  1.60047990E+01
  10   10   10     Os   76  --   9.43664057E+01  9.22713785E+01 -2.34925953E-02  1.59994658E+01
  11   11   11     Os   76  --   9.31331653E+01  7.26321806E+01  3.45747126E-02  1.59908688E+01
  12   12   12     Os   76  --   9.39766677E+01  8.08805877E+01 -9.32178038E-03  1.59993781E+01
  13   13   13     Os   76  --   9.43817870E+01  7.32283370E+01  5.81227446E-03  1.59997682E+01
  14   14   14     Os   76  --   9.43641753E+01  7.48690794E+01 -1.13060307E-02  1.60035042E+01
  15   15   15     Os   76  --   1.00488699E+02  7.44956055E+01  6.05124499E-01  1.60993797E+01
  16   16   16     Os   76  --   9.94977790E+01  7.21216990E+01  6.41430819E-01  1.61005454E+01
------------------------------------------------------------------------------------------------
  Sum                            1.53843525E+03  1.09695809E+03  3.14110626E-10  2.68000000E+02
```

critic2 took 9.3 s, reading the grids included, with 16 threads (Intel(R) Xeon(R) Processor @ 2.80GHz).

| Element | Valence | Mean N | Hirshfeld charge (e) | Bader charge (e) |
| --- | --- | --- | --- | --- |
| Os | 16 | 16.019 | -0.019 | +0.019 |
| Pd | 18 | 17.969 | +0.031 | -0.032 |

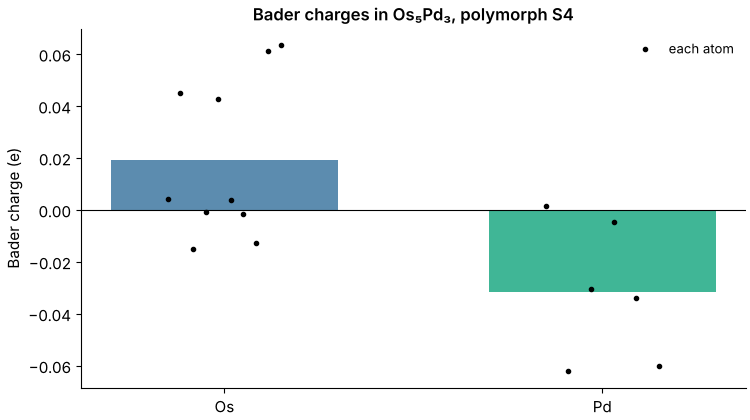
The Bader charge of each atom (dots) and each element's mean (bars).

Neighbours are pairs with no third atom in the sphere that they span, and within 1.2 times either atom's nearest distance, with each distance scaled by the two covalent radii. A contact with under a fifth of the density of the densest one between the same elements is left out, as is one whose line dips twice. Along each pair's straight line the density of all electrons was interpolated, and its least value found. That lies close to the bond critical point of an unbent bond. It is low where closed shells touch, and higher where electrons are shared. Its place divides the distance into two radii.

| Pair | Distance (Å) | In the cell | Least density (e/Å³) | First radius (Å) | Second radius (Å) |
| --- | --- | --- | --- | --- | --- |
| Os10–Os2 | 2.626 | 3 | 0.553 | 1.31 | 1.31 |
| Os5–Os9 | 2.632 | 3 | 0.545 | 1.32 | 1.32 |
| Os1–Os6 | 2.667 | 3 | 0.510 | 1.33 | 1.33 |
| Os5–Os8 | 2.670 | 3 | 0.507 | 1.33 | 1.33 |
| Os6–Os7 | 2.670 | 3 | 0.507 | 1.33 | 1.33 |
| Os1–Os4 | 2.671 | 3 | 0.506 | 1.34 | 1.34 |
| Os2–Os3 | 2.674 | 3 | 0.504 | 1.34 | 1.34 |
| Os3–Os4 | 2.681 | 3 | 0.495 | 1.34 | 1.34 |
| Os7–Os8 | 2.682 | 3 | 0.494 | 1.34 | 1.34 |
| Os1–Os1 | 2.734 | 3 | 0.447 | 1.37 | 1.37 |
| Os2–Os2 | 2.734 | 3 | 0.447 | 1.37 | 1.37 |
| Os3–Os3 | 2.734 | 3 | 0.447 | 1.37 | 1.37 |
| Os4–Os4 | 2.734 | 3 | 0.447 | 1.37 | 1.37 |
| Os5–Os5 | 2.734 | 3 | 0.447 | 1.37 | 1.37 |
| Os6–Os6 | 2.734 | 3 | 0.447 | 1.37 | 1.37 |
| Os7–Os7 | 2.734 | 3 | 0.447 | 1.37 | 1.37 |
| Os8–Os8 | 2.734 | 3 | 0.447 | 1.37 | 1.37 |
| Os9–Os9 | 2.734 | 3 | 0.447 | 1.37 | 1.37 |
| Os10–Os10 | 2.734 | 3 | 0.448 | 1.37 | 1.37 |
| Os10–Pd6 | 2.719 | 3 | 0.383 | 1.36 | 1.36 |
| Os9–Pd2 | 2.750 | 3 | 0.358 | 1.38 | 1.38 |
| Pd1–Pd1 | 2.734 | 3 | 0.304 | 1.37 | 1.37 |
| Pd2–Pd2 | 2.734 | 3 | 0.307 | 1.37 | 1.37 |
| Pd3–Pd3 | 2.734 | 3 | 0.305 | 1.37 | 1.37 |
| Pd4–Pd4 | 2.734 | 3 | 0.304 | 1.37 | 1.37 |
| Pd5–Pd5 | 2.734 | 3 | 0.305 | 1.37 | 1.37 |
| Pd6–Pd6 | 2.734 | 3 | 0.308 | 1.37 | 1.37 |
| Pd1–Pd4 | 2.776 | 3 | 0.282 | 1.39 | 1.39 |
| Pd1–Pd3 | 2.779 | 3 | 0.280 | 1.39 | 1.39 |
| Pd5–Pd6 | 2.780 | 3 | 0.280 | 1.39 | 1.39 |
| Pd2–Pd3 | 2.783 | 3 | 0.278 | 1.39 | 1.39 |
| Pd4–Pd5 | 2.789 | 3 | 0.274 | 1.39 | 1.39 |

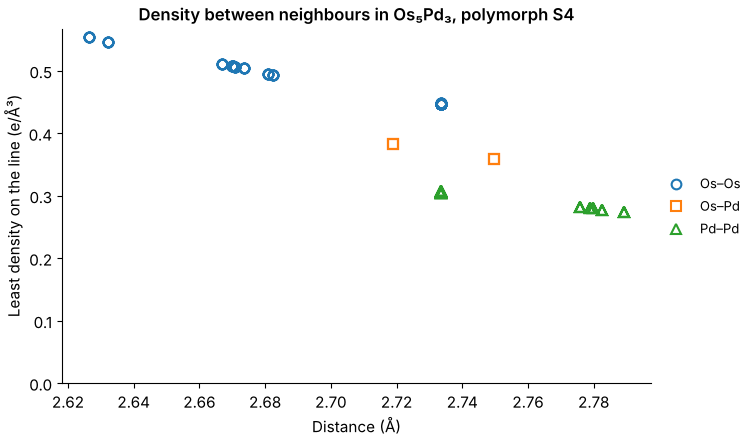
The least electron density on the straight line between each pair of neighbours, against their distance.

This is the density in e/Å³ along the densest contact of each pair of elements, against the share of the way from the first atom to the second.

| Share | Os–Os, 2.63 Å | Os–Pd, 2.72 Å | Pd–Pd, 2.73 Å |
| --- | --- | --- | --- |
| 0.15 | 26.7 | 23.3 | 14.7 |
| 0.20 | 9.85 | 8.81 | 8.16 |
| 0.25 | 4.51 | 3.91 | 3.71 |
| 0.30 | 2.14 | 1.78 | 1.66 |
| 0.35 | 1.15 | 0.913 | 0.823 |
| 0.40 | 0.749 | 0.562 | 0.478 |
| 0.45 | 0.593 | 0.422 | 0.344 |
| 0.50 | 0.553 | 0.383 | 0.308 |
| 0.55 | 0.598 | 0.413 | 0.344 |
| 0.60 | 0.76 | 0.539 | 0.478 |
| 0.65 | 1.16 | 0.871 | 0.823 |
| 0.70 | 2.15 | 1.7 | 1.66 |
| 0.75 | 4.51 | 3.72 | 3.71 |
| 0.80 | 9.83 | 8.14 | 8.16 |
| 0.85 | 26.7 | 14.6 | 14.7 |

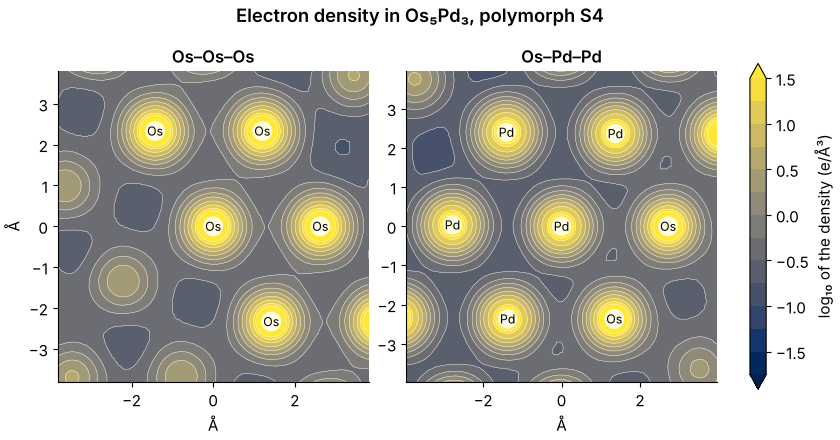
The density of all electrons in planes through Os–Os–Os and Os–Pd–Pd, with contours a quarter of a decade apart. Atoms within 0.35 Å of a plane are labelled.

The electron localisation function, ELF, is near 1 where electrons pair, 0.5 in a uniform gas, and near 0 between closed shells. It was found from the smooth valence orbitals on a grid of 16×16×216 points, so it is only qualitative near a nucleus, and means nothing inside the cores. These are its values along the same lines.

| Share | Os–Os | Os–Pd | Pd–Pd |
| --- | --- | --- | --- |
| 0.25 | 0.66 | 0.64 | 0.59 |
| 0.30 | 0.49 | 0.46 | 0.45 |
| 0.35 | 0.36 | 0.32 | 0.31 |
| 0.40 | 0.35 | 0.27 | 0.23 |
| 0.45 | 0.40 | 0.28 | 0.20 |
| 0.50 | 0.44 | 0.30 | 0.18 |
| 0.55 | 0.41 | 0.28 | 0.20 |
| 0.60 | 0.36 | 0.26 | 0.23 |
| 0.65 | 0.37 | 0.31 | 0.31 |
| 0.70 | 0.49 | 0.43 | 0.45 |
| 0.75 | 0.66 | 0.57 | 0.59 |

| Pair | Mean ELF where the density is least |
| --- | --- |
| Os–Os | 0.41 |
| Os–Pd | 0.29 |
| Pd–Pd | 0.18 |

Its maxima above 0.6 that lie over 0.45 Å from every nucleus mark bonding pairs, lone pairs, or the closed outer shell of an anion or a cation. One this close to a heavy atom can lie inside its core. In a void with almost no density the function is unreliable. This is the highest beside each site.

| Nearest site | ELF | Fractional position | Distance (Å) | Next nearest | Its distance (Å) |
| --- | --- | --- | --- | --- | --- |
| Pd2 | 0.68 | 0.250 0.750 0.593 | 0.49 | Pd3 | 2.46 |
| Pd1 | 0.68 | 0.250 0.750 0.704 | 0.54 | Pd3 | 2.38 |
| Pd6 | 0.67 | 0.875 0.062 0.903 | 0.51 | Pd5 | 2.45 |
| Pd4 | 0.67 | 0.000 0.875 0.769 | 0.51 | Pd1 | 2.30 |
| Pd3 | 0.67 | 0.562 0.375 0.639 | 0.51 | Pd2 | 2.28 |
| Pd5 | 0.67 | 0.375 0.562 0.833 | 0.53 | Pd4 | 2.34 |

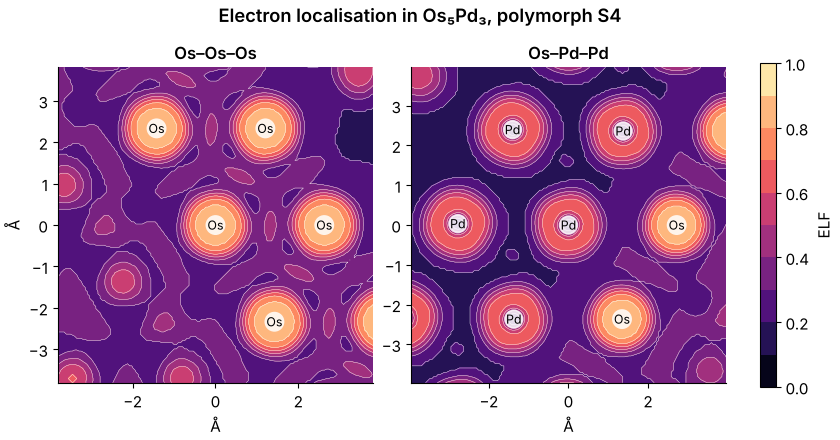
The electron localisation function of the valence electrons in planes through Os–Os–Os and Os–Pd–Pd. Atoms within 0.35 Å of a plane are labelled, and values inside their cores mean nothing. Any specks or ragged edges where the density is low are numerical noise.

VASP averages an electron's electrostatic energy in the smooth density over a small sphere round each nucleus. Between atoms of one element, a lower energy tends to bind the core electrons more tightly. It isn't a core level, which also feels exchange and correlation, and the true shape of the atom's own shells inside its sphere. So calculated core levels can split by more or less. These are VASP's values in eV, with the atoms in order of atomic number.

```
 average (electrostatic) potential at core
       1 -90.7604       2 -91.1458       3 -90.7434       4 -90.7523       5 -90.7474
       6 -91.2187       7 -93.0965       8 -93.1872       9 -93.0473      10 -93.0912
      11 -93.1539      12 -93.0996      13 -93.0904      14 -93.0576      15 -92.9504
      16 -93.0239
```

| Site | Energy at the core (eV) | Below the element's mean (eV) | Madelung potential of the Bader charges (V) |
| --- | --- | --- | --- |
| Pd1 | -90.760 | -0.13 | -6.05 |
| Pd2 | -91.146 | +0.25 | -2.52 |
| Pd3 | -90.743 | -0.15 | -5.26 |
| Pd4 | -90.752 | -0.14 | -6.08 |
| Pd5 | -90.747 | -0.15 | -5.30 |
| Pd6 | -91.219 | +0.32 | -2.41 |
| Os1 | -93.097 | +0.02 | +3.71 |
| Os2 | -93.187 | +0.11 | +3.14 |
| Os3 | -93.047 | -0.03 | +3.74 |
| Os4 | -93.091 | +0.01 | – |
| Os5 | -93.154 | +0.07 | +3.00 |
| Os6 | -93.100 | +0.02 | +3.69 |
| Os7 | -93.090 | +0.01 | +3.55 |
| Os8 | -93.058 | -0.02 | +3.63 |
| Os9 | -92.950 | -0.13 | +0.66 |
| Os10 | -93.024 | -0.06 | +0.81 |

The Madelung potentials are Ewald sums over point charges at the other nuclei. A higher one binds electrons more tightly, but it leaves out the atom's own charge and the shapes of its neighbours, so it need not follow small shifts. Their energy, E = ½ Σ qV, is 0.03 eV per atom with the Bader charges.

## Vibrations at the zone centre, in DFT: polymorph S4 of Os5Pd3

### The relaxed cell

Frequencies are curvatures of the energy at its minimum, and a low one moves a lot with a small error in the structure. So the cell and the atoms were relaxed again with the settings that give the forces: r²SCAN+rVV10 in our DFT code, with projector-augmented waves up to 500 eV and a mesh of 15×15×1 k-points through Γ. All the runs here are without spin polarisation or spin–orbit coupling, so what follows holds for the unpolarised crystal only. Our DFT code's steps follow, between which the energy can also shift slightly as the basis follows the cell. The aim was forces under 0.004 eV/Å and stresses under 0.01 GPa.

| Step | Energy above the lowest (meV/atom) | Largest force component (eV/Å) | Pressure (GPa) |
| --- | --- | --- | --- |
| 1 | 0.154 | 0.0708 | -0.887 |
| 2 | 0.125 | 0.1486 | 0.022 |
| 3 | 0.001 | 0.0029 | -0.017 |
| 4 | 0.000 | 0.0011 | -0.004 |

The volume went from 14.248 to 14.211 Å³ per atom. The total energy at rest is -9740.7706 eV per atom, which compares only with runs of the same build and settings. The space group is P3m1 and the point group 3m. The primitive cell that it returned, averaged over that symmetry, has these vectors, as rows in Å. They fix the Cartesian axes x, y and z of every tensor below:

```
 2.7301   0.0000   0.0000
-1.3650   2.3643   0.0000
 0.0000   0.0000  35.2251
```

These are also the axes a, b and c to which the modes' labels refer.

| Atom | Fractional coordinates in the primitive cell |
| --- | --- |
| Pd1 | 0.33333 0.66667 0.71442 |
| Pd2 | 0.33333 0.66667 0.58449 |
| Pd3 | 0.66667 0.33333 0.64950 |
| Pd4 | 0.00000 0.00000 0.77913 |
| Pd5 | 0.33333 0.66667 0.84441 |
| Pd6 | 0.00000 0.00000 0.90937 |
| Os1 | 0.66667 0.33333 0.21579 |
| Os2 | 0.00000 0.00000 0.03179 |
| Os3 | 0.66667 0.33333 0.09302 |
| Os4 | 0.00000 0.00000 0.15468 |
| Os5 | 0.66667 0.33333 0.46075 |
| Os6 | 0.00000 0.00000 0.27685 |
| Os7 | 0.66667 0.33333 0.33795 |
| Os8 | 0.00000 0.00000 0.39966 |
| Os9 | 0.00000 0.00000 0.52046 |
| Os10 | 0.66667 0.33333 0.97223 |

On the 15×15×1 k-mesh, r²SCAN+rVV10 gives this structure no gap. The levels are filled as a metal's, with a Gaussian smearing of 0.1 eV, and the frequencies can depend on both that width and the mesh. The response to an electric field wasn't calculated, as that is done here only for gaps above 0.3 eV.

### Displaced cells and force constants

Each atom that symmetry doesn't relate to an earlier one was moved by 0.015 Å, in as many directions as its site's symmetry needs, and in both senses unless symmetry turns one into the other. That takes 32 cells, where there would be 96 without symmetry. Our DFT code returned these energies in eV (at zero smearing) and forces along x, y and z in eV/Å, with the shifts in Å:

```
at rest; energy -155852.329496
Pd1 0.00000 0.00000 0.00012
Pd2 0.00000 0.00000 0.00106
Pd3 0.00000 0.00000 0.00062
Pd4 0.00000 0.00000 -0.00020
Pd5 0.00000 0.00000 -0.00070
Pd6 0.00000 0.00000 -0.00066
Os1 0.00000 0.00000 -0.00014
Os2 0.00000 0.00000 0.00008
Os3 0.00000 0.00000 -0.00034
Os4 0.00000 0.00000 0.00009
Os5 0.00000 0.00000 -0.00003
Os6 0.00000 0.00000 0.00014
Os7 0.00000 0.00000 -0.00011
Os8 0.00000 0.00000 0.00019
Os9 0.00000 0.00000 -0.00029
Os10 0.00000 0.00000 0.00017

Pd1 moved by 0.00116 0.00000 0.01496; energy -155852.328402
Pd1 -0.00175 0.00000 -0.15217
Pd2 0.00003 0.00000 0.00373
Pd3 0.00079 0.00000 0.07123
Pd4 0.00092 0.00000 0.07785
Pd5 0.00000 0.00000 0.00043
Pd6 0.00002 0.00000 -0.00080
Os1 0.00000 0.00000 0.00004
Os2 -0.00001 0.00000 0.00027
Os3 0.00000 0.00000 -0.00048
Os4 -0.00001 0.00000 0.00003
Os5 -0.00001 0.00000 0.00092
Os6 -0.00001 0.00000 0.00026
Os7 0.00001 0.00000 -0.00061
Os8 0.00001 0.00000 0.00056
Os9 0.00000 0.00000 -0.00172
Os10 0.00000 0.00000 0.00047

Pd1 moved by -0.00116 0.00000 -0.01496; energy -155852.328297
Pd1 0.00174 0.00000 0.15240
Pd2 -0.00003 0.00000 -0.00160
Pd3 -0.00088 -0.00001 -0.07417
Pd4 -0.00082 0.00000 -0.07400
Pd5 0.00000 0.00000 -0.00190
Pd6 -0.00002 0.00000 -0.00052
Os1 0.00000 0.00000 -0.00031
Os2 0.00001 0.00000 -0.00010
Os3 0.00000 0.00000 -0.00021
Os4 0.00001 0.00000 0.00017
Os5 0.00001 0.00000 -0.00101
Os6 0.00001 0.00000 0.00001
Os7 -0.00001 0.00000 0.00042
Os8 -0.00001 0.00000 -0.00019
Os9 0.00000 0.00000 0.00116
Os10 0.00000 0.00000 -0.00013

Pd2 moved by 0.00116 0.00000 0.01496; energy -155852.328145
Pd1 0.00003 0.00000 0.00278
Pd2 -0.00245 0.00000 -0.17873
Pd3 0.00084 0.00000 0.07271
Pd4 0.00000 0.00000 -0.00112
Pd5 0.00000 0.00000 -0.00060
Pd6 0.00000 0.00000 -0.00119
Os1 -0.00003 0.00000 0.00032
Os2 0.00000 0.00000 0.00011
Os3 0.00000 0.00000 -0.00031
Os4 0.00001 0.00000 0.00000
Os5 0.00042 0.00000 0.02353
Os6 0.00001 0.00000 0.00034
Os7 0.00001 0.00000 -0.00350
Os8 0.00000 0.00000 0.00392
Os9 0.00116 0.00000 0.08109
Os10 0.00000 0.00000 0.00065

Pd2 moved by -0.00116 0.00000 -0.01496; energy -155852.328132
Pd1 -0.00003 0.00000 -0.00255
Pd2 0.00252 0.00000 0.18304
Pd3 -0.00073 0.00000 -0.06731
Pd4 0.00000 0.00000 0.00071
Pd5 0.00000 0.00000 -0.00084
Pd6 0.00000 0.00000 -0.00010
Os1 0.00003 0.00000 -0.00057
Os2 0.00000 0.00000 0.00005
Os3 0.00000 0.00000 -0.00041
Os4 -0.00001 0.00000 0.00022
Os5 -0.00046 0.00000 -0.02443
Os6 -0.00001 0.00000 -0.00014
Os7 -0.00001 0.00000 0.00337
Os8 0.00000 0.00000 -0.00350
Os9 -0.00130 0.00000 -0.08722
Os10 0.00000 0.00000 -0.00032

Pd3 moved by 0.00116 0.00000 0.01496; energy -155852.328298
Pd1 0.00089 0.00000 0.07488
Pd2 0.00073 0.00000 0.06894
Pd3 -0.00155 -0.00001 -0.14628
Pd4 -0.00011 0.00000 0.00004
Pd5 -0.00001 0.00000 -0.00092
Pd6 -0.00001 0.00000 -0.00026
Os1 0.00001 0.00000 0.00006
Os2 0.00000 0.00000 -0.00015
Os3 0.00001 0.00000 -0.00015
Os4 -0.00001 0.00000 -0.00008
Os5 0.00009 0.00000 0.00052
Os6 -0.00001 0.00000 0.00016
Os7 -0.00001 0.00000 -0.00045
Os8 -0.00001 0.00000 0.00023
Os9 -0.00003 0.00000 0.00348
Os10 0.00001 0.00000 -0.00001

Pd3 moved by -0.00116 0.00000 -0.01496; energy -155852.328488
Pd1 -0.00078 0.00000 -0.07050
Pd2 -0.00084 0.00000 -0.07108
Pd3 0.00156 -0.00001 0.14790
Pd4 0.00011 0.00000 -0.00045
Pd5 0.00001 0.00000 -0.00054
Pd6 0.00002 0.00000 -0.00102
Os1 -0.00001 0.00000 -0.00034
Os2 0.00000 0.00000 0.00030
Os3 -0.00001 0.00000 -0.00055
Os4 0.00001 0.00000 0.00030
Os5 -0.00010 0.00000 -0.00063
Os6 0.00001 0.00000 0.00011
Os7 0.00001 0.00000 0.00025
Os8 0.00001 0.00000 0.00017
Os9 0.00004 0.00000 -0.00424
Os10 -0.00001 0.00000 0.00034

Pd4 moved by 0.00116 0.00000 0.01496; energy -155852.328338
Pd1 0.00081 0.00000 0.07393
Pd2 0.00000 0.00000 0.00017
Pd3 -0.00011 0.00000 0.00087
Pd4 -0.00135 0.00001 -0.14791
Pd5 0.00060 0.00000 0.07093
Pd6 0.00002 0.00000 0.00158
Os1 0.00000 0.00000 0.00003
Os2 0.00001 0.00000 0.00059
Os3 0.00000 0.00000 0.00000
Os4 0.00001 0.00000 -0.00053
Os5 -0.00001 0.00000 -0.00034
Os6 0.00001 0.00000 0.00029
Os7 -0.00001 0.00000 0.00001
Os8 0.00000 0.00000 -0.00022
Os9 0.00002 0.00000 0.00109
Os10 0.00000 0.00000 -0.00048

Pd4 moved by -0.00116 0.00000 -0.01496; energy -155852.328432
Pd1 -0.00093 0.00000 -0.07791
Pd2 0.00000 0.00000 0.00201
Pd3 0.00011 0.00000 0.00038
Pd4 0.00137 0.00001 0.14762
Pd5 -0.00052 0.00000 -0.06823
Pd6 -0.00001 0.00000 -0.00286
Os1 0.00000 0.00000 -0.00030
Os2 -0.00001 0.00000 -0.00044
Os3 0.00000 0.00000 -0.00066
Os4 -0.00001 0.00000 0.00070
Os5 0.00001 0.00000 0.00027
Os6 -0.00001 0.00000 -0.00001
Os7 0.00001 0.00000 -0.00024
Os8 0.00000 0.00000 0.00062
Os9 -0.00002 0.00000 -0.00173
Os10 0.00000 0.00000 0.00077

Pd5 moved by 0.00116 0.00000 0.01496; energy -155852.328531
Pd1 0.00000 0.00000 0.00131
Pd2 0.00000 0.00000 0.00118
Pd3 -0.00001 0.00000 0.00043
Pd4 0.00052 0.00000 0.06733
Pd5 -0.00139 -0.00001 -0.14739
Pd6 0.00081 0.00000 0.07302
Os1 0.00000 0.00000 -0.00037
Os2 0.00003 0.00000 0.00061
Os3 0.00002 0.00000 0.00036
Os4 0.00001 0.00000 -0.00035
Os5 0.00000 0.00000 -0.00017
Os6 0.00001 0.00000 0.00054
Os7 -0.00001 0.00000 -0.00013
Os8 -0.00001 0.00000 0.00005
Os9 0.00000 0.00000 -0.00025
Os10 0.00003 0.00000 0.00383

Pd5 moved by -0.00116 0.00000 -0.01496; energy -155852.328267
Pd1 0.00000 0.00000 -0.00101
Pd2 0.00000 0.00000 0.00094
Pd3 0.00001 0.00000 0.00081
Pd4 -0.00060 0.00000 -0.07182
Pd5 0.00136 -0.00001 0.14555
Pd6 -0.00069 0.00000 -0.07003
Os1 0.00000 0.00000 0.00012
Os2 -0.00002 0.00000 -0.00048
Os3 -0.00001 0.00000 -0.00102
Os4 -0.00001 0.00000 0.00052
Os5 0.00000 0.00000 0.00009
Os6 -0.00001 0.00000 -0.00027
Os7 0.00001 0.00000 -0.00009
Os8 0.00001 0.00000 0.00035
Os9 0.00000 0.00000 -0.00034
Os10 -0.00004 0.00000 -0.00330

Pd6 moved by 0.00116 0.00000 0.01496; energy -155852.328172
Pd1 0.00002 0.00000 -0.00002
Pd2 0.00000 0.00000 0.00051
Pd3 -0.00001 0.00000 0.00101
Pd4 0.00002 0.00000 0.00203
Pd5 0.00070 0.00000 0.06874
Pd6 -0.00304 0.00000 -0.18284
Os1 0.00006 0.00000 -0.00167
Os2 -0.00017 0.00000 0.01349
Os3 -0.00013 0.00000 0.00735
Os4 -0.00001 0.00000 -0.00270
Os5 0.00002 0.00000 -0.00025
Os6 -0.00001 0.00000 0.00108
Os7 0.00003 0.00000 0.00005
Os8 -0.00002 0.00000 0.00013
Os9 -0.00002 0.00000 0.00017
Os10 0.00256 0.00000 0.09293

Pd6 moved by -0.00116 0.00000 -0.01496; energy -155852.328115
Pd1 -0.00002 0.00000 0.00025
Pd2 0.00000 0.00000 0.00159
Pd3 0.00001 0.00000 0.00026
Pd4 -0.00001 0.00000 -0.00240
Pd5 -0.00080 0.00000 -0.07431
Pd6 0.00289 0.00000 0.17939
Os1 -0.00006 0.00000 0.00142
Os2 0.00015 0.00000 -0.01303
Os3 0.00013 0.00000 -0.00787
Os4 0.00001 0.00000 0.00279
Os5 -0.00002 0.00000 0.00015
Os6 0.00001 0.00000 -0.00081
Os7 -0.00003 0.00000 -0.00027
Os8 0.00002 0.00000 0.00027
Os9 0.00001 0.00000 -0.00073
Os10 -0.00230 0.00000 -0.08669

Os1 moved by 0.00116 0.00000 0.01496; energy -155852.327443
Pd1 0.00000 0.00000 0.00029
Pd2 -0.00003 0.00000 0.00151
Pd3 0.00001 0.00000 0.00083
Pd4 0.00000 0.00000 -0.00002
Pd5 0.00000 0.00000 -0.00095
Pd6 0.00006 0.00000 -0.00221
Os1 -0.01185 0.00000 -0.29822
Os2 -0.00017 0.00000 0.02205
Os3 -0.00014 0.00000 0.01325
Os4 0.00570 0.00000 0.11453
Os5 -0.00003 0.00000 -0.00804
Os6 0.00645 0.00000 0.12836
Os7 -0.00016 0.00000 0.01412
Os8 -0.00003 0.00000 0.02301
Os9 0.00006 0.00000 -0.00179
Os10 0.00014 0.00000 -0.00671

Os1 moved by -0.00116 0.00000 -0.01496; energy -155852.327093
Pd1 0.00000 0.00000 -0.00006
Pd2 0.00003 0.00000 0.00062
Pd3 -0.00001 0.00000 0.00043
Pd4 0.00000 0.00000 -0.00035
Pd5 0.00000 0.00000 -0.00045
Pd6 -0.00006 0.00000 0.00089
Os1 0.01181 0.00000 0.29749
Os2 0.00021 0.00000 -0.02207
Os3 0.00015 0.00000 -0.01400
Os4 -0.00617 0.00000 -0.12571
Os5 0.00000 0.00000 0.00808
Os6 -0.00590 0.00000 -0.11592
Os7 0.00008 0.00000 -0.01459
Os8 0.00004 0.00000 -0.02265
Os9 -0.00002 0.00000 0.00120
Os10 -0.00017 0.00000 0.00710

Os2 moved by 0.00116 0.00000 0.01496; energy -155852.327117
Pd1 -0.00001 0.00000 0.00030
Pd2 0.00000 0.00000 0.00108
Pd3 0.00000 0.00000 0.00041
Pd4 0.00001 0.00000 0.00035
Pd5 0.00003 0.00000 -0.00017
Pd6 -0.00014 0.00000 0.01257
Os1 -0.00019 0.00000 0.02204
Os2 -0.01280 0.00000 -0.34164
Os3 0.00631 0.00000 0.12745
Os4 0.00006 0.00000 0.01490
Os5 0.00003 0.00000 0.00022
Os6 -0.00005 0.00000 -0.00644
Os7 -0.00007 0.00000 -0.00418
Os8 0.00007 0.00000 0.00338
Os9 0.00001 0.00000 -0.00141
Os10 0.00673 0.00000 0.17115

Os2 moved by -0.00116 0.00000 -0.01496; energy -155852.326719
Pd1 0.00001 0.00000 -0.00008
Pd2 0.00001 0.00000 0.00102
Pd3 0.00000 0.00000 0.00085
Pd4 -0.00001 0.00000 -0.00066
Pd5 -0.00003 0.00000 -0.00127
Pd6 0.00017 0.00000 -0.01395
Os1 0.00020 0.00000 -0.02208
Os2 0.01275 0.00000 0.34377
Os3 -0.00579 0.00000 -0.11580
Os4 -0.00012 0.00000 -0.01566
Os5 -0.00001 0.00000 -0.00034
Os6 0.00003 0.00000 0.00698
Os7 0.00010 0.00000 0.00382
Os8 -0.00008 0.00000 -0.00300
Os9 -0.00004 0.00000 0.00092
Os10 -0.00720 0.00000 -0.18449

Os3 moved by 0.00116 0.00000 0.01496; energy -155852.327231
Pd1 0.00000 0.00000 -0.00002
Pd2 0.00001 0.00000 0.00111
Pd3 0.00001 0.00000 0.00081
Pd4 0.00000 0.00000 0.00015
Pd5 0.00002 0.00000 0.00000
Pd6 -0.00013 0.00000 0.00692
Os1 -0.00016 0.00000 0.01348
Os2 0.00577 0.00000 0.11562
Os3 -0.01115 0.00000 -0.28019
Os4 0.00560 0.00000 0.11280
Os5 0.00007 0.00000 0.00319
Os6 -0.00006 0.00000 0.02275
Os7 0.00018 0.00000 -0.00782
Os8 -0.00007 0.00000 -0.00338
Os9 -0.00007 0.00000 -0.00141
Os10 -0.00002 0.00000 0.01600

Os3 moved by -0.00116 0.00000 -0.01496; energy -155852.327545
Pd1 0.00000 0.00000 0.00024
Pd2 0.00000 0.00000 0.00102
Pd3 -0.00001 0.00000 0.00041
Pd4 0.00000 0.00000 -0.00052
Pd5 -0.00002 0.00000 -0.00138
Pd6 0.00013 0.00000 -0.00828
Os1 0.00013 0.00000 -0.01377
Os2 -0.00634 0.00000 -0.12766
Os3 0.01122 0.00000 0.28147
Os4 -0.00514 0.00000 -0.10262
Os5 -0.00006 0.00000 -0.00315
Os6 0.00004 0.00000 -0.02206
Os7 -0.00016 0.00000 0.00749
Os8 0.00006 0.00000 0.00362
Os9 0.00005 0.00000 0.00080
Os10 0.00007 0.00000 -0.01561

Os4 moved by 0.00116 0.00000 0.01496; energy -155852.327251
Pd1 -0.00001 0.00000 0.00005
Pd2 0.00001 0.00000 0.00096
Pd3 -0.00001 0.00000 0.00043
Pd4 0.00001 0.00000 -0.00080
Pd5 0.00001 0.00000 -0.00114
Pd6 -0.00001 0.00000 -0.00342
Os1 0.00617 0.00000 0.12578
Os2 0.00010 0.00000 0.01552
Os3 0.00514 0.00000 0.10221
Os4 -0.01104 0.00000 -0.28924
Os5 -0.00016 0.00000 -0.00334
Os6 -0.00007 0.00000 0.01426
Os7 -0.00038 0.00000 0.02390
Os8 0.00020 0.00000 -0.00772
Os9 0.00019 0.00000 0.00338
Os10 -0.00015 0.00000 0.01917

Os4 moved by -0.00116 0.00000 -0.01496; energy -155852.327407
Pd1 0.00000 0.00000 0.00018
Pd2 -0.00001 0.00000 0.00118
Pd3 0.00001 0.00000 0.00081
Pd4 -0.00001 0.00000 0.00043
Pd5 -0.00001 0.00000 -0.00027
Pd6 0.00001 0.00000 0.00206
Os1 -0.00569 0.00000 -0.11444
Os2 -0.00007 0.00000 -0.01502
Os3 -0.00560 0.00000 -0.11320
Os4 0.01102 0.00000 0.28803
Os5 0.00015 0.00000 0.00316
Os6 0.00006 0.00000 -0.01395
Os7 0.00035 0.00000 -0.02408
Os8 -0.00018 0.00000 0.00811
Os9 -0.00017 0.00000 -0.00389
Os10 0.00015 0.00000 -0.01908

Os5 moved by 0.00116 0.00000 0.01496; energy -155852.326893
Pd1 -0.00001 0.00000 0.00103
Pd2 0.00045 0.00000 0.02508
Pd3 0.00010 0.00000 0.00119
Pd4 -0.00001 0.00000 -0.00046
Pd5 0.00000 0.00000 -0.00083
Pd6 0.00003 0.00000 -0.00086
Os1 0.00000 0.00000 -0.00832
Os2 0.00000 0.00000 0.00035
Os3 0.00007 0.00000 0.00280
Os4 -0.00017 0.00000 -0.00303
Os5 -0.01275 0.00000 -0.34732
Os6 -0.00022 0.00000 0.02284
Os7 0.00020 0.00000 0.01471
Os8 0.00601 0.00000 0.11829
Os9 0.00627 0.00000 0.17520
Os10 0.00005 0.00000 -0.00067

Os5 moved by -0.00116 0.00000 -0.01496; energy -155852.326893
Pd1 0.00001 0.00000 -0.00090
Pd2 -0.00043 0.00000 -0.02288
Pd3 -0.00010 0.00000 0.00005
Pd4 0.00001 0.00000 0.00014
Pd5 0.00000 0.00000 -0.00057
Pd6 -0.00002 0.00000 -0.00046
Os1 0.00003 0.00000 0.00780
Os2 -0.00003 0.00000 -0.00020
Os3 -0.00006 0.00000 -0.00354
Os4 0.00013 0.00000 0.00347
Os5 0.01281 0.00000 0.34458
Os6 0.00021 0.00000 -0.02279
Os7 -0.00013 0.00000 -0.01394
Os8 -0.00653 0.00000 -0.13023
Os9 -0.00587 0.00000 -0.16152
Os10 -0.00002 0.00000 0.00100

Os6 moved by 0.00116 0.00000 0.01496; energy -155852.327177
Pd1 -0.00001 0.00000 0.00024
Pd2 0.00001 0.00000 0.00129
Pd3 -0.00001 0.00000 0.00063
Pd4 0.00001 0.00000 -0.00003
Pd5 0.00001 0.00000 -0.00030
Pd6 -0.00001 0.00000 0.00026
Os1 0.00590 0.00000 0.11593
Os2 -0.00002 0.00000 -0.00668
Os3 -0.00005 0.00000 0.02202
Os4 -0.00003 0.00000 0.01436
Os5 -0.00024 0.00000 0.02288
Os6 -0.01182 0.00000 -0.29800
Os7 0.00615 0.00000 0.12600
Os8 -0.00012 0.00000 0.01381
Os9 0.00023 0.00000 -0.00956
Os10 0.00000 0.00000 -0.00286

Os6 moved by -0.00116 0.00000 -0.01496; energy -155852.327356
Pd1 0.00001 0.00000 -0.00001
Pd2 -0.00001 0.00000 0.00081
Pd3 0.00001 0.00000 0.00059
Pd4 -0.00001 0.00000 -0.00034
Pd5 -0.00001 0.00000 -0.00110
Pd6 0.00001 0.00000 -0.00164
Os1 -0.00645 0.00000 -0.12834
Os2 0.00005 0.00000 0.00674
Os3 0.00004 0.00000 -0.02278
Os4 0.00010 0.00000 -0.01385
Os5 0.00020 0.00000 -0.02275
Os6 0.01186 0.00000 0.29865
Os7 -0.00569 0.00000 -0.11474
Os8 0.00011 0.00000 -0.01343
Os9 -0.00020 0.00000 0.00895
Os10 -0.00003 0.00000 0.00326

Os7 moved by 0.00116 0.00000 0.01496; energy -155852.327227
Pd1 0.00000 0.00000 -0.00040
Pd2 0.00001 0.00000 -0.00238
Pd3 -0.00001 0.00000 0.00025
Pd4 0.00000 0.00000 -0.00007
Pd5 -0.00001 0.00000 -0.00073
Pd6 0.00003 0.00000 -0.00048
Os1 -0.00011 0.00000 0.01418
Os2 -0.00008 0.00000 -0.00390
Os3 0.00016 0.00000 -0.00801
Os4 -0.00036 0.00000 0.02411
Os5 0.00016 0.00000 0.01404
Os6 0.00568 0.00000 0.11469
Os7 -0.01084 0.00000 -0.28587
Os8 0.00545 0.00000 0.11150
Os9 -0.00022 0.00000 0.01941
Os10 0.00013 0.00000 0.00366

Os7 moved by -0.00116 0.00000 -0.01496; energy -155852.327466
Pd1 -0.00001 0.00000 0.00063
Pd2 -0.00001 0.00000 0.00449
Pd3 0.00001 0.00000 0.00095
Pd4 0.00001 0.00000 -0.00031
Pd5 0.00001 0.00000 -0.00069
Pd6 -0.00003 0.00000 -0.00080
Os1 0.00013 0.00000 -0.01453
Os2 0.00009 0.00000 0.00409
Os3 -0.00017 0.00000 0.00728
Os4 0.00038 0.00000 -0.02388
Os5 -0.00017 0.00000 -0.01459
Os6 -0.00617 0.00000 -0.12605
Os7 0.01086 0.00000 0.28709
Os8 -0.00500 0.00000 -0.10085
Os9 0.00021 0.00000 -0.01949
Os10 -0.00014 0.00000 -0.00335

Os8 moved by 0.00116 0.00000 0.01496; energy -155852.327575
Pd1 0.00001 0.00000 0.00048
Pd2 0.00000 0.00000 0.00476
Pd3 -0.00001 0.00000 0.00064
Pd4 0.00000 0.00000 -0.00061
Pd5 -0.00001 0.00000 -0.00085
Pd6 -0.00002 0.00000 -0.00072
Os1 -0.00003 0.00000 0.02246
Os2 0.00006 0.00000 0.00321
Os3 -0.00006 0.00000 -0.00377
Os4 0.00018 0.00000 -0.00774
Os5 0.00657 0.00000 0.13042
Os6 -0.00011 0.00000 0.01382
Os7 0.00500 0.00000 0.10112
Os8 -0.01131 0.00000 -0.28300
Os9 -0.00025 0.00000 0.02029
Os10 -0.00004 0.00000 -0.00052

Os8 moved by -0.00116 0.00000 -0.01496; energy -155852.327186
Pd1 -0.00002 0.00000 -0.00026
Pd2 0.00001 0.00000 -0.00265
Pd3 0.00001 0.00000 0.00057
Pd4 0.00000 0.00000 0.00025
Pd5 0.00001 0.00000 -0.00056
Pd6 0.00002 0.00000 -0.00058
Os1 0.00005 0.00000 -0.02321
Os2 -0.00008 0.00000 -0.00316
Os3 0.00007 0.00000 0.00323
Os4 -0.00021 0.00000 0.00809
Os5 -0.00598 0.00000 -0.11812
Os6 0.00013 0.00000 -0.01342
Os7 -0.00545 0.00000 -0.11122
Os8 0.01121 0.00000 0.28099
Os9 0.00018 0.00000 -0.02080
Os10 0.00005 0.00000 0.00086

Os9 moved by 0.00116 0.00000 0.01496; energy -155852.327271
Pd1 0.00000 0.00000 -0.00134
Pd2 0.00133 0.00000 0.08757
Pd3 -0.00004 0.00000 0.00454
Pd4 0.00002 0.00000 0.00124
Pd5 0.00000 0.00000 -0.00068
Pd6 -0.00001 0.00000 -0.00017
Os1 0.00005 0.00000 -0.00166
Os2 0.00001 0.00000 -0.00109
Os3 -0.00006 0.00000 -0.00148
Os4 0.00017 0.00000 0.00383
Os5 0.00580 0.00000 0.16091
Os6 0.00021 0.00000 -0.00928
Os7 -0.00020 0.00000 0.01975
Os8 -0.00020 0.00000 0.02045
Os9 -0.00701 0.00000 -0.28331
Os10 -0.00007 0.00000 0.00072

Os9 moved by -0.00116 0.00000 -0.01496; energy -155852.327371
Pd1 0.00000 0.00000 0.00152
Pd2 -0.00114 0.00000 -0.08069
Pd3 0.00004 0.00000 -0.00316
Pd4 -0.00002 0.00000 -0.00159
Pd5 0.00000 0.00000 -0.00076
Pd6 0.00002 0.00000 -0.00108
Os1 -0.00004 0.00000 0.00132
Os2 -0.00003 0.00000 0.00123
Os3 0.00006 0.00000 0.00073
Os4 -0.00020 0.00000 -0.00344
Os5 -0.00635 0.00000 -0.17576
Os6 -0.00022 0.00000 0.00924
Os7 0.00023 0.00000 -0.01916
Os8 0.00022 0.00000 -0.02064
Os9 0.00734 0.00000 0.29266
Os10 0.00008 0.00000 -0.00042

Os10 moved by 0.00116 0.00000 0.01496; energy -155852.327105
Pd1 0.00000 0.00000 0.00039
Pd2 0.00000 0.00000 0.00152
Pd3 0.00001 0.00000 0.00047
Pd4 0.00000 0.00000 -0.00078
Pd5 0.00004 0.00000 0.00273
Pd6 0.00229 0.00000 0.08644
Os1 0.00017 0.00000 -0.00700
Os2 0.00723 0.00000 0.18485
Os3 -0.00006 0.00000 0.01591
Os4 -0.00017 0.00000 0.01886
Os5 0.00005 0.00000 -0.00090
Os6 0.00001 0.00000 -0.00287
Os7 0.00015 0.00000 0.00336
Os8 -0.00005 0.00000 -0.00048
Os9 -0.00009 0.00000 0.00032
Os10 -0.00958 0.00000 -0.30283

Os10 moved by -0.00116 0.00000 -0.01496; energy -155852.327409
Pd1 0.00000 0.00000 -0.00020
Pd2 0.00000 0.00000 0.00056
Pd3 -0.00001 0.00000 0.00081
Pd4 0.00000 0.00000 0.00047
Pd5 -0.00003 0.00000 -0.00440
Pd6 -0.00257 0.00000 -0.09319
Os1 -0.00015 0.00000 0.00681
Os2 -0.00671 0.00000 -0.17080
Os3 0.00003 0.00000 -0.01570
Os4 0.00014 0.00000 -0.01939
Os5 -0.00003 0.00000 0.00076
Os6 -0.00002 0.00000 0.00325
Os7 -0.00012 0.00000 -0.00365
Os8 0.00004 0.00000 0.00090
Os9 0.00007 0.00000 -0.00082
Os10 0.00937 0.00000 0.29461
```

The force constants are Φ(iα, jβ) = −ΔF(jβ)/Δu(iα), with the forces at rest taken off. In the first cell the force on Pd1 changes by -0.15197 eV/Å along its shift, so its spring that way is 0.15197/0.015 = 10.131 eV/Å² from this one sense. The two senses are averaged, and symmetry supplies the other atoms.

An exact Φ is symmetric, and each row sums to zero over the atoms, since moving the whole crystal costs nothing. The raw one is asymmetric by 0.00016 eV/Å² in root mean square and 0.0018 at most, and its sums miss zero by up to 0.0014. Both faults were taken out. That repair, weighted by the masses and applied to a mode's eigenvector, measures the mode's noise, which is taken as no less than the root-mean-square asymmetry divided by the mode's mean mass, weighted by the squared displacements. For the lowest mode its size is 2.68e-06 eV/Å²/amu, which is worth 521.47 × √2.68e-06 = 0.9 cm⁻¹. A mode whose frequency is under its own noise can't be told from zero.

Each site's own block of Φ gives the springs that hold it when all other atoms stand still, and the frequencies at which it would rattle alone:

| Site | Atoms | Principal springs (eV/Å²) | Lone frequencies (cm⁻¹) |
| --- | --- | --- | --- |
| Pd1 | 1 | 1.51 1.51 10.18 | 62 62 161 |
| Pd2 | 1 | 2.15 2.15 12.10 | 74 74 176 |
| Pd3 | 1 | 1.34 1.34 9.84 | 59 59 159 |
| Pd4 | 1 | 1.17 1.17 9.88 | 55 55 159 |
| Pd5 | 1 | 1.19 1.19 9.79 | 55 55 158 |
| Pd6 | 1 | 2.56 2.56 12.11 | 81 81 176 |
| Os1 | 1 | 10.20 10.20 19.92 | 121 121 169 |
| Os2 | 1 | 11.02 11.02 22.92 | 126 126 181 |
| Os3 | 1 | 9.65 9.65 18.78 | 117 117 164 |
| Os4 | 1 | 9.52 9.52 19.30 | 117 117 166 |
| Os5 | 1 | 11.03 11.03 23.13 | 126 126 182 |
| Os6 | 1 | 10.22 10.22 19.95 | 121 121 169 |
| Os7 | 1 | 9.36 9.36 19.16 | 116 116 165 |
| Os8 | 1 | 9.71 9.71 18.86 | 118 118 164 |
| Os9 | 1 | 6.19 6.19 19.26 | 94 94 166 |
| Os10 | 1 | 8.18 8.18 19.97 | 108 108 169 |

### The modes

Dividing Φ by the square roots of the two masses gives the dynamical matrix, whose eigenvalues are the squared frequencies. Three are the crystal's rigid translations, which leaves 45 optical modes. The matrix was first split by the point group's representations, so that each mode has a label however close two frequencies lie. By symmetry the optical modes are 15A1 + 15E, allowed in both Raman and infrared spectra.

For the highest mode the eigenvalue is 0.1992 eV/Å²/amu, and 521.47 × √0.1992 = 232.8 cm⁻¹. The number of atoms that take part is the inverse of the sum of the squares of their shares of the kinetic energy.

| Mode | cm⁻¹ | THz | Symmetry | Allowed in | Atoms taking part | Kinetic energy and motion |
| --- | --- | --- | --- | --- | --- | --- |
| 1 | 24.9 | 0.75 | E | Raman and infrared | 6.1 | Pd 73%, Os 27% |
| 2 | 25.0 | 0.75 | E | Raman and infrared | 10.6 | Os 60%, Pd 40% |
| 3 | 45.1 | 1.35 | E | Raman and infrared | 5.8 | Pd 73%, Os 27% |
| 4 | 48.5 | 1.45 | E | Raman and infrared | 11.5 | Os 56%, Pd 44% |
| 5 | 51.4 | 1.54 | A1 | Raman and infrared | 9.8 | Os 78%, Pd 22% |
| 6 | 57.6 | 1.73 | A1 | Raman and infrared | 7.7 | Pd 69%, Os 31% |
| 7 | 61.3 | 1.84 | E | Raman and infrared | 6.1 | Pd 67%, Os 33% |
| 8 | 69.4 | 2.08 | E | Raman and infrared | 9.6 | Pd 51%, Os 49% |
| 9 | 78.9 | 2.36 | E | Raman and infrared | 6.2 | Pd 79%, Os 21% |
| 10 | 83.3 | 2.50 | E | Raman and infrared | 6.7 | Pd 76%, Os 24% |
| 11 | 90.1 | 2.70 | E | Raman and infrared | 7.8 | Pd 52%, Os 48% |
| 12 | 100.0 | 3.00 | A1 | Raman and infrared | 10.2 | Os 76%, Pd 24% |
| 13 | 105.3 | 3.16 | E | Raman and infrared | 8.0 | Os 85% |
| 14 | 109.7 | 3.29 | A1 | Raman and infrared | 8.0 | Pd 67%, Os 33% |
| 15 | 122.5 | 3.67 | E | Raman and infrared | 7.6 | Os 95% |
| 16 | 141.9 | 4.25 | E | Raman and infrared | 6.9 | Os 99% |
| 17 | 143.5 | 4.30 | A1 | Raman and infrared | 10.5 | Os 75%, Pd 25% |
| 18 | 152.1 | 4.56 | A1 | Raman and infrared | 10.6 | Pd 61%, Os 39% |
| 19 | 157.7 | 4.73 | E | Raman and infrared | 6.5 | Os 100% |
| 20 | 164.0 | 4.92 | E | Raman and infrared | 6.9 | Os 100% |
| 21 | 166.7 | 5.00 | E | Raman and infrared | 6.5 | Os 100% |
| 22 | 173.4 | 5.20 | A1 | Raman and infrared | 10.8 | Os 72%, Pd 28% |
| 23 | 178.5 | 5.35 | A1 | Raman and infrared | 8.5 | Os 88% |
| 24 | 189.8 | 5.69 | A1 | Raman and infrared | 6.0 | Os 95% |
| 25 | 192.8 | 5.78 | A1 | Raman and infrared | 8.0 | Pd 65%, Os 35% |
| 26 | 209.0 | 6.26 | A1 | Raman and infrared | 7.1 | Pd 75%, Os 25% |
| 27 | 212.9 | 6.38 | A1 | Raman and infrared | 9.8 | Os 79%, Pd 21% |
| 28 | 220.4 | 6.61 | A1 | Raman and infrared | 8.0 | Pd 80%, Os 20% |
| 29 | 228.8 | 6.86 | A1 | Raman and infrared | 5.7 | Os 90% |
| 30 | 232.8 | 6.98 | A1 | Raman and infrared | 6.0 | Os 88% |

The eigenvectors of the lowest and highest modes follow, weighted by mass and of unit length, with one partner of any degenerate set:

| Atom | 25 cm⁻¹ (E) | 25 cm⁻¹ (E) | 45 cm⁻¹ (E) | 229 cm⁻¹ (A1) | 233 cm⁻¹ (A1) |
| --- | --- | --- | --- | --- | --- |
| Pd1 | 0.204 -0.477 0.000 | 0.032 -0.084 0.000 | -0.153 -0.172 0.000 | 0.000 0.000 -0.028 | 0.000 0.000 -0.053 |
| Pd2 | 0.071 -0.166 0.000 | -0.089 0.231 0.000 | -0.101 -0.113 0.000 | 0.000 0.000 -0.219 | 0.000 0.000 -0.069 |
| Pd3 | 0.161 -0.376 0.000 | -0.047 0.122 0.000 | -0.367 -0.412 0.000 | 0.000 0.000 0.103 | 0.000 0.000 0.049 |
| Pd4 | 0.186 -0.436 0.000 | 0.102 -0.266 0.000 | 0.209 0.235 0.000 | 0.000 0.000 -0.025 | 0.000 0.000 0.076 |
| Pd5 | 0.076 -0.178 0.000 | 0.133 -0.347 0.000 | 0.326 0.366 0.000 | 0.000 0.000 0.087 | 0.000 0.000 -0.143 |
| Pd6 | -0.020 0.047 0.000 | 0.108 -0.281 0.000 | 0.048 0.054 0.000 | 0.000 0.000 -0.179 | 0.000 0.000 0.286 |
| Os1 | -0.080 0.186 0.000 | -0.007 0.019 0.000 | -0.023 -0.026 0.000 | 0.000 0.000 -0.120 | 0.000 0.000 -0.250 |
| Os2 | -0.083 0.194 0.000 | 0.095 -0.249 0.000 | -0.141 -0.158 0.000 | 0.000 0.000 -0.258 | 0.000 0.000 0.538 |
| Os3 | -0.090 0.210 0.000 | 0.067 -0.174 0.000 | -0.143 -0.160 0.000 | 0.000 0.000 0.096 | 0.000 0.000 -0.305 |
| Os4 | -0.088 0.206 0.000 | 0.029 -0.077 0.000 | -0.097 -0.109 0.000 | 0.000 0.000 0.016 | 0.000 0.000 0.235 |
| Os5 | 0.008 -0.018 0.000 | -0.122 0.318 0.000 | 0.125 0.140 0.000 | 0.000 0.000 -0.564 | 0.000 0.000 -0.197 |
| Os6 | -0.065 0.151 0.000 | -0.044 0.113 0.000 | 0.052 0.059 0.000 | 0.000 0.000 0.213 | 0.000 0.000 0.215 |
| Os7 | -0.044 0.103 0.000 | -0.076 0.199 0.000 | 0.114 0.128 0.000 | 0.000 0.000 -0.240 | 0.000 0.000 -0.148 |
| Os8 | -0.017 0.041 0.000 | -0.105 0.274 0.000 | 0.139 0.156 0.000 | 0.000 0.000 0.334 | 0.000 0.000 0.137 |
| Os9 | 0.023 -0.053 0.000 | -0.129 0.336 0.000 | 0.103 0.115 0.000 | 0.000 0.000 0.456 | 0.000 0.000 0.149 |
| Os10 | -0.071 0.166 0.000 | 0.113 -0.294 0.000 | -0.101 -0.113 0.000 | 0.000 0.000 0.263 | 0.000 0.000 -0.483 |

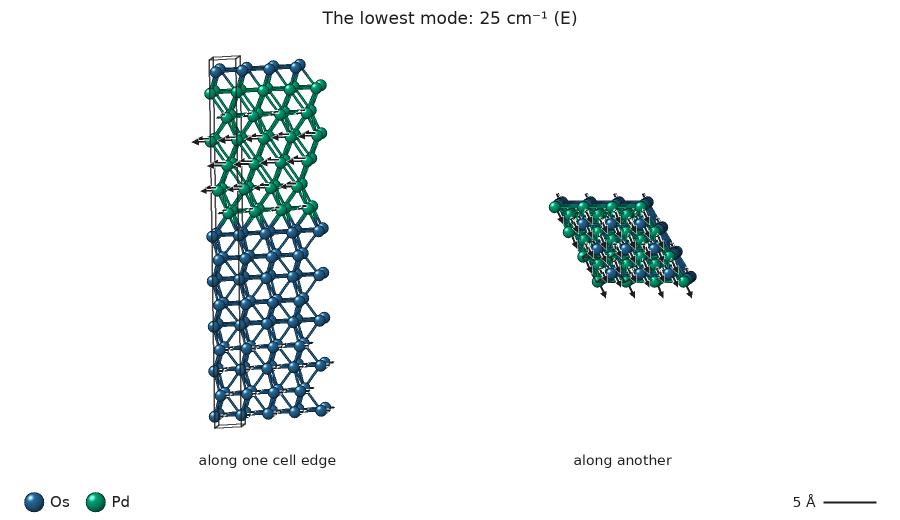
The lowest mode of polymorph S4 of Os5Pd3, at 25 cm⁻¹ (E). Its kinetic energy and motion: Pd 73%, Os 27%. One of its partners is drawn. The arrows give the atoms' displacements, much enlarged and seen along two edges of the cell. Those under 15% of the largest are left out.

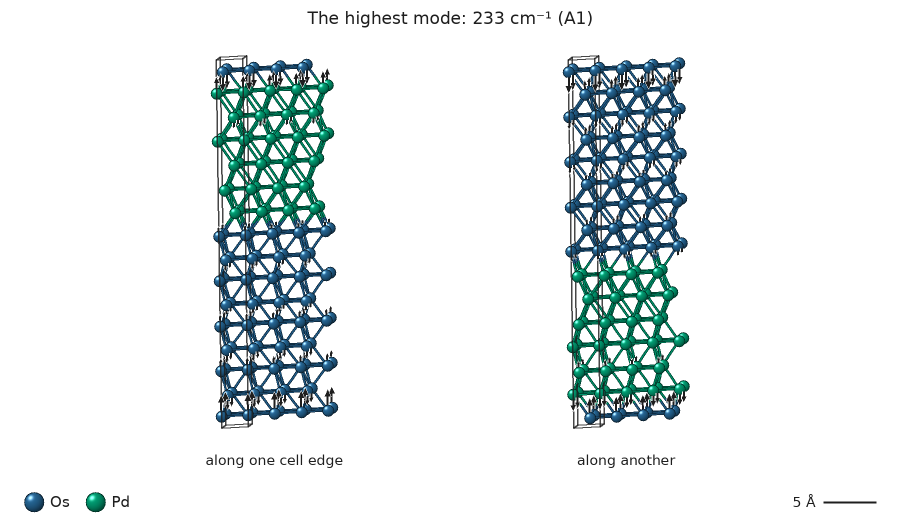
The highest mode of polymorph S4 of Os5Pd3, at 233 cm⁻¹ (A1). Its kinetic energy and motion: Os 88%. The arrows give the atoms' displacements, much enlarged and seen along two edges of the cell. Those under 15% of the largest are left out.

### Convergence and error bars

To test the settings, a mode was frozen in, by 0.03 Å for the atom that moves most, in both senses. The table has its normal coordinate Q in Å √amu, and the returned forces projected on it, in eV/(Å √amu). The frequency is 521.47 times the root of (F₋ − F₊)/2Q.

| Mode | k-mesh | Cutoff (eV) | Q | F₊ | F₋ | cm⁻¹ |
| --- | --- | --- | --- | --- | --- | --- |
| 25 cm⁻¹ (E) | 15×15×1 | 500 | 0.59592 | -0.001359 | 0.001350 | 24.86 |
| 25 cm⁻¹ (E) | 22×22×2 | 500 | 0.59592 | -0.001379 | 0.001369 | 25.04 |
| 25 cm⁻¹ (E) | 15×15×1 | 650 | 0.59592 | -0.001359 | 0.001350 | 24.86 |
| 233 cm⁻¹ (A1) | 15×15×1 | 500 | 0.76879 | -0.150904 | 0.156238 | 233.07 |
| 233 cm⁻¹ (A1) | 22×22×2 | 500 | 0.76879 | -0.148633 | 0.154378 | 231.49 |
| 233 cm⁻¹ (A1) | 15×15×1 | 650 | 0.76879 | -0.150946 | 0.156138 | 233.05 |

So the mode at 25 cm⁻¹ (E) moves by 0.18 for the finer mesh, 0.00 for the higher cutoff, 0.02 for freezing the mode in place of single atoms and 0.01 for the noise in the force constants, which add in quadrature to ±0.2 cm⁻¹.

So the mode at 233 cm⁻¹ (A1) moves by 1.57 for the finer mesh, 0.02 for the higher cutoff, 0.30 for freezing the mode in place of single atoms and 0.00 for the noise in the force constants, which add in quadrature to ±1.7 cm⁻¹.

The error bars are numerical, and rounded up. They leave out the functional's own error, which is usually the larger, and all effects of temperature.

### Against the learned potential

The search for structures calculated the same modes in its learned interatomic potential, which is neither PET-MAD nor PET-OMat, and returned the frequencies in the last column.

| Place | DFT (cm⁻¹) | Potential (cm⁻¹) |
| --- | --- | --- |
| 1 | 25 | 25 |
| 2 | 25 | 25 |
| 3 | 25 | 26 |
| 4 | 25 | 26 |
| 5 | 45 | 47 |
| 6 | 45 | 48 |
| 7 | 48 | 49 |
| 8 | 48 | 49 |
| 9 | 51 | 50 |
| 10 | 58 | 57 |
| 11 | 61 | 65 |
| 12 | 61 | 65 |
| 13 | 69 | 72 |
| 14 | 69 | 72 |
| 15 | 79 | 84 |
| 16 | 79 | 84 |
| 17 | 83 | 87 |
| 18 | 83 | 87 |
| 19 | 90 | 94 |
| 20 | 90 | 94 |
| 21 | 100 | 98 |
| 22 | 105 | 105 |
| 23 | 105 | 105 |
| 24 | 110 | 108 |
| 25 | 123 | 121 |
| 26 | 123 | 121 |
| 27 | 142 | 140 |
| 28 | 142 | 140 |
| 29 | 144 | 141 |
| 30 | 152 | 151 |
| 31 | 158 | 154 |
| 32 | 158 | 154 |
| 33 | 164 | 160 |
| 34 | 164 | 160 |
| 35 | 167 | 165 |
| 36 | 167 | 165 |
| 37 | 173 | 172 |
| 38 | 178 | 177 |
| 39 | 190 | 190 |
| 40 | 193 | 194 |
| 41 | 209 | 210 |
| 42 | 213 | 211 |
| 43 | 220 | 222 |
| 44 | 229 | 224 |
| 45 | 233 | 229 |

Paired in order of frequency, the learned potential's 45 optical modes differ from DFT's by 3 cm⁻¹ in root mean square, and by 5 at most. Above 100 cm⁻¹ the potential is 0.9% lower at the median. Its lowest is 25 cm⁻¹ and its highest 229. Each method is on its own relaxed cell.

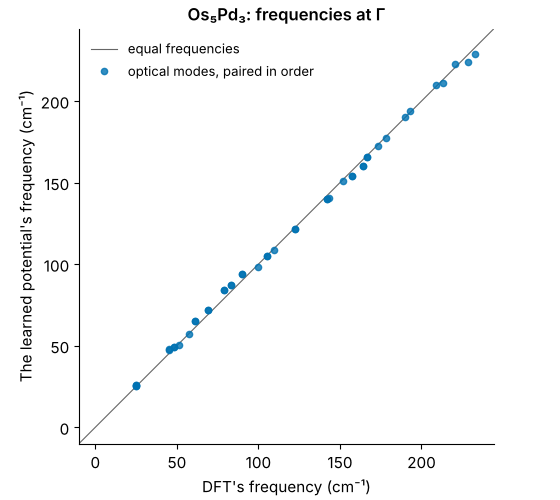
The optical frequencies at Γ of polymorph S4 of Os5Pd3, in the learned potential against DFT, paired in order of frequency and not by symmetry. An imaginary frequency is drawn as negative.


```
Our DFT code, r²SCAN+rVV10, a relaxation of the cell and the atoms: 16 atoms (P3m1 at rest), 15×15×1 k-points, 500 eV, 5 s on one NVIDIA H100 GPU
Our DFT code, r²SCAN+rVV10, the forces and stress at rest: 16 atoms (P3m1 at rest), 15×15×1 k-points, 500 eV, 3 s on one NVIDIA H100 GPU
Our DFT code, r²SCAN+rVV10, the forces of a displaced cell: 16 atoms (P3m1 at rest), 15×15×1 k-points, 500 eV, 4 s (median of 32 runs) on one NVIDIA H100 GPU
Our DFT code, r²SCAN+rVV10, the forces of a frozen mode: 16 atoms (P3m1 at rest), 15×15×1 k-points, 500 eV, 4 s (median of 4 runs) on one NVIDIA H100 GPU
Our DFT code, r²SCAN+rVV10, the forces of a frozen mode: 16 atoms (P3m1 at rest), 22×22×2 k-points, 500 eV, 7 s (median of 4 runs) on one NVIDIA H100 GPU
Our DFT code, r²SCAN+rVV10, the forces of a frozen mode: 16 atoms (P3m1 at rest), 15×15×1 k-points, 650 eV, 4 s (median of 4 runs) on one NVIDIA H100 GPU
```

### Limits

Only Γ was calculated, so these modes say nothing of distortions that enlarge the cell. They are harmonic, at 0 K.

## The vibrations under pressure: polymorph S4 of Os5Pd3

The modes are from r²SCAN+rVV10, in our DFT code. The log of the vibrations tells of the occupations.

Pressure shortens bonds and usually raises their frequencies, and a mode that falls instead may point to a coming distortion. The elastic constants and the atoms' shifts under strain, from strained cells, gave the cell and the atoms for a small pressure of each sign. Each of those cells then had its force constants calculated as the relaxed one had, by displacements of 0.015 Å in r²SCAN+rVV10, in our DFT code.

The relaxed cell was strained in each of the six ways, in both senses, with the atoms held at their fractional places. The stress in GPa, positive in tension, and the forces in eV/Å are from r²SCAN+rVV10 on a mesh of 16×16×1 k-points. Shears are engineering strains, and tensors are listed as xx, yy, zz, yz, xz and xy. Our DFT code returned:

```
strain xx +1%
stress 5.6448 1.9889 2.2163 -0.0325 0.0000 0.0000
Pd1 0.00000 0.00078 -0.02821
Pd2 0.00000 0.00282 -0.05169
Pd3 0.00000 0.02121 0.01499
Pd4 0.00000 -0.02094 0.02389
Pd5 0.00000 0.02118 -0.00507
Pd6 0.00000 -0.00198 0.03305
Os1 0.00000 -0.03422 0.00827
Os2 0.00000 0.04075 0.00072
Os3 0.00000 -0.02735 0.03761
Os4 0.00000 0.03609 -0.02838
Os5 0.00000 -0.04481 -0.06411
Os6 0.00000 0.03373 -0.01087
Os7 0.00000 -0.03639 0.03731
Os8 0.00000 0.02731 -0.03854
Os9 0.00000 0.01901 0.05461
Os10 0.00000 -0.03719 0.01642

strain xx -1%
stress -6.5913 -2.3878 -1.6201 0.0324 0.0000 0.0000
Pd1 0.00000 -0.00107 -0.03084
Pd2 0.00000 -0.00312 -0.03853
Pd3 0.00000 -0.02210 0.00796
Pd4 0.00000 0.02236 0.03094
Pd5 0.00000 -0.02249 -0.00009
Pd6 0.00000 0.00186 -0.01777
Os1 0.00000 0.03603 0.00905
Os2 0.00000 -0.04311 0.04009
Os3 0.00000 0.02998 0.03325
Os4 0.00000 -0.03819 -0.02413
Os5 0.00000 0.04765 -0.07206
Os6 0.00000 -0.03578 -0.01406
Os7 0.00000 0.03870 0.03120
Os8 0.00000 -0.03028 -0.04095
Os9 0.00000 -0.01934 0.13431
Os10 0.00000 0.03890 -0.04837

strain yy +1%
stress 1.9432 5.6883 2.2170 0.0323 0.0000 0.0000
Pd1 0.00000 -0.00085 -0.02819
Pd2 0.00000 -0.00283 -0.05166
Pd3 0.00000 -0.02095 0.01498
Pd4 0.00000 0.02090 0.02389
Pd5 0.00000 -0.02132 -0.00508
Pd6 0.00000 0.00226 0.03297
Os1 0.00000 0.03298 0.00815
Os2 0.00000 -0.03978 0.00063
Os3 0.00000 0.02651 0.03777
Os4 0.00000 -0.03513 -0.02838
Os5 0.00000 0.04395 -0.06398
Os6 0.00000 -0.03262 -0.01074
Os7 0.00000 0.03552 0.03733
Os8 0.00000 -0.02659 -0.03875
Os9 0.00000 -0.01858 0.05449
Os10 0.00000 0.03653 0.01658

strain yy -1%
stress -2.4394 -6.5379 -1.6203 -0.0326 0.0000 0.0000
Pd1 0.00000 0.00099 -0.03084
Pd2 0.00000 0.00310 -0.03856
Pd3 0.00000 0.02235 0.00796
Pd4 0.00000 -0.02234 0.03094
Pd5 0.00000 0.02231 -0.00007
Pd6 0.00000 -0.00160 -0.01768
Os1 0.00000 -0.03737 0.00951
Os2 0.00000 0.04419 0.04037
Os3 0.00000 -0.03095 0.03304
Os4 0.00000 0.03928 -0.02420
Os5 0.00000 -0.04862 -0.07235
Os6 0.00000 0.03698 -0.01450
Os7 0.00000 -0.03971 0.03119
Os8 0.00000 0.03115 -0.04068
Os9 0.00000 0.01983 0.13453
Os10 0.00000 -0.03958 -0.04864

strain zz +1%
stress 1.6756 1.6756 6.8616 0.0000 0.0000 0.0000
Pd1 0.00000 0.00000 -0.02677
Pd2 0.00000 0.00000 -0.12682
Pd3 0.00000 0.00000 0.00248
Pd4 0.00000 0.00000 0.02510
Pd5 0.00000 0.00000 0.00912
Pd6 0.00000 0.00000 0.08074
Os1 0.00000 0.00000 0.01007
Os2 0.00000 0.00000 0.00214
Os3 0.00000 0.00000 0.01570
Os4 0.00000 0.00000 -0.00016
Os5 0.00000 0.00000 -0.02972
Os6 0.00000 0.00000 -0.01502
Os7 0.00000 0.00000 0.00357
Os8 0.00000 0.00000 -0.01942
Os9 0.00000 0.00000 -0.09896
Os10 0.00000 0.00000 0.16794

strain zz -1%
stress -2.1878 -2.1878 -6.6604 0.0000 0.0000 0.0000
Pd1 0.00000 0.00000 -0.03263
Pd2 0.00000 0.00000 0.04244
Pd3 0.00000 0.00000 0.02237
Pd4 0.00000 0.00000 0.02958
Pd5 0.00000 0.00000 -0.01609
Pd6 0.00000 0.00000 -0.06862
Os1 0.00000 0.00000 0.01301
Os2 0.00000 0.00000 0.04467
Os3 0.00000 0.00000 0.05700
Os4 0.00000 0.00000 -0.05567
Os5 0.00000 0.00000 -0.11465
Os6 0.00000 0.00000 -0.01355
Os7 0.00000 0.00000 0.06645
Os8 0.00000 0.00000 -0.06170
Os9 0.00000 0.00000 0.30147
Os10 0.00000 0.00000 -0.21407

strain yz +2%
stress -0.2503 -0.1777 0.0949 3.7279 0.0000 0.0000
Pd1 0.00000 -0.00304 -0.02946
Pd2 0.00000 -0.04768 -0.04141
Pd3 0.00000 -0.00986 0.01219
Pd4 0.00000 -0.00004 0.02723
Pd5 0.00000 0.01999 -0.00426
Pd6 0.00000 0.04457 0.00484
Os1 0.00000 -0.01301 0.00633
Os2 0.00000 -0.01758 0.01769
Os3 0.00000 -0.02130 0.03933
Os4 0.00000 0.03704 -0.02789
Os5 0.00000 0.02713 -0.06671
Os6 0.00000 0.01061 -0.01038
Os7 0.00000 -0.04163 0.03618
Os8 0.00000 0.03224 -0.04248
Os9 0.00000 -0.17700 0.10083
Os10 0.00000 0.15956 -0.02205

strain yz -2%
stress -0.1150 -0.3147 0.0958 -3.7364 0.0000 0.0000
Pd1 0.00000 0.00180 -0.02943
Pd2 0.00000 0.04927 -0.04138
Pd3 0.00000 0.01771 0.01254
Pd4 0.00000 -0.00493 0.02689
Pd5 0.00000 -0.01226 -0.00389
Pd6 0.00000 -0.04018 0.00473
Os1 0.00000 -0.01287 0.00560
Os2 0.00000 0.04386 0.01812
Os3 0.00000 -0.00453 0.03888
Os4 0.00000 -0.01240 -0.02719
Os5 0.00000 -0.05084 -0.06715
Os6 0.00000 0.01530 -0.00968
Os7 0.00000 0.01652 0.03557
Os8 0.00000 -0.00614 -0.04204
Os9 0.00000 0.18134 0.10080
Os10 0.00000 -0.18166 -0.02237

strain xz +2%
stress -0.2461 -0.1827 0.0954 0.0043 3.7321 -0.0681
Pd1 -0.00242 0.00062 -0.02944
Pd2 -0.04848 -0.00080 -0.04139
Pd3 -0.01379 -0.00392 0.01236
Pd4 0.00245 0.00248 0.02706
Pd5 0.01612 -0.00387 -0.00408
Pd6 0.04237 -0.00219 0.00478
Os1 -0.00007 0.01293 0.00597
Os2 -0.03072 -0.01314 0.01790
Os3 -0.00838 0.01290 0.03910
Os4 0.02472 -0.01232 -0.02754
Os5 0.03899 0.01185 -0.06693
Os6 -0.00235 -0.01294 -0.01003
Os7 -0.02908 0.01256 0.03588
Os8 0.01919 -0.01304 -0.04226
Os9 -0.17917 -0.00218 0.10082
Os10 0.17061 0.01106 -0.02221

strain xz -2%
stress -0.2461 -0.1827 0.0954 0.0043 -3.7321 0.0681
Pd1 0.00242 0.00062 -0.02944
Pd2 0.04848 -0.00080 -0.04139
Pd3 0.01379 -0.00392 0.01236
Pd4 -0.00245 0.00248 0.02706
Pd5 -0.01612 -0.00387 -0.00408
Pd6 -0.04237 -0.00219 0.00478
Os1 0.00007 0.01293 0.00597
Os2 0.03072 -0.01314 0.01790
Os3 0.00838 0.01290 0.03910
Os4 -0.02472 -0.01232 -0.02754
Os5 -0.03899 0.01185 -0.06693
Os6 0.00235 -0.01294 -0.01003
Os7 0.02908 0.01256 0.03588
Os8 -0.01919 -0.01304 -0.04226
Os9 0.17917 -0.00218 0.10082
Os10 -0.17061 0.01106 -0.02221

strain xy +2%
stress -0.2522 -0.4491 0.3261 0.0004 -0.0632 3.9338
Pd1 0.00178 0.00015 -0.02915
Pd2 0.00582 -0.00001 -0.04211
Pd3 0.04340 -0.00051 0.01106
Pd4 -0.04323 0.00006 0.02756
Pd5 0.04363 0.00031 -0.00310
Pd6 -0.00364 -0.00054 0.00433
Os1 -0.06909 0.00252 0.00579
Os2 0.08241 -0.00206 0.01665
Os3 -0.05666 0.00187 0.03557
Os4 0.07267 -0.00205 -0.02393
Os5 -0.09106 0.00183 -0.06340
Os6 0.06833 -0.00228 -0.01039
Os7 -0.07336 0.00191 0.03378
Os8 0.05675 -0.00168 -0.04145
Os9 0.03722 -0.00087 0.08919
Os10 -0.07496 0.00135 -0.01041

strain xy -2%
stress -0.2522 -0.4491 0.3261 0.0004 0.0632 -3.9338
Pd1 -0.00178 0.00015 -0.02915
Pd2 -0.00582 -0.00001 -0.04211
Pd3 -0.04340 -0.00051 0.01106
Pd4 0.04323 0.00006 0.02756
Pd5 -0.04363 0.00031 -0.00310
Pd6 0.00364 -0.00054 0.00433
Os1 0.06909 0.00252 0.00579
Os2 -0.08241 -0.00206 0.01665
Os3 0.05666 0.00187 0.03557
Os4 -0.07267 -0.00205 -0.02393
Os5 0.09106 0.00183 -0.06340
Os6 -0.06833 -0.00228 -0.01039
Os7 0.07336 0.00191 0.03378
Os8 -0.05675 -0.00168 -0.04145
Os9 -0.03722 -0.00087 0.08919
Os10 0.07496 0.00135 -0.01041
```

### The squeezed cell

Its vectors, as rows in Å, are:

```
 2.7204   0.0000   0.0000
-1.3602   2.3559   0.0000
 0.0000   0.0000  35.0519
```

It returned this stress in GPa, positive in tension:

```
-3.8444   0.0000   0.0000
 0.0000  -3.8444   0.0000
 0.0000   0.0000  -3.8842
```

So its pressure is +3.8617 GPa from the relaxed cell's -0.0041, at a volume -1.20% from it. The largest force left on an atom is 6.1 meV/Å. Its displaced cells returned these forces in eV/Å, with the shifts in Å:

```
at rest
Pd1 0.00000 0.00000 0.00127
Pd2 0.00000 0.00000 -0.00043
Pd3 0.00000 0.00000 0.00033
Pd4 0.00000 0.00000 -0.00090
Pd5 0.00000 0.00000 -0.00079
Pd6 0.00000 0.00000 0.00244
Os1 0.00000 0.00000 -0.00144
Os2 0.00000 0.00000 -0.00033
Os3 0.00000 0.00000 -0.00202
Os4 0.00000 0.00000 0.00271
Os5 0.00000 0.00000 0.00156
Os6 0.00000 0.00000 0.00110
Os7 0.00000 0.00000 -0.00334
Os8 0.00000 0.00000 0.00281
Os9 0.00000 0.00000 -0.00612
Os10 0.00000 0.00000 0.00315

Pd1 moved by 0.00116 0.00000 0.01496
Pd1 -0.00196 0.00000 -0.16717
Pd2 0.00004 0.00000 0.00247
Pd3 0.00089 0.00000 0.07880
Pd4 0.00103 0.00000 0.08526
Pd5 0.00000 0.00000 0.00040
Pd6 0.00002 0.00000 0.00222
Os1 0.00000 0.00000 -0.00125
Os2 -0.00001 0.00000 -0.00013
Os3 0.00000 0.00000 -0.00217
Os4 -0.00001 0.00000 0.00264
Os5 -0.00001 0.00000 0.00259
Os6 -0.00001 0.00000 0.00123
Os7 0.00000 0.00000 -0.00389
Os8 0.00002 0.00000 0.00321
Os9 0.00000 0.00000 -0.00771
Os10 0.00000 0.00000 0.00351

Pd1 moved by -0.00116 0.00000 -0.01496
Pd1 0.00195 0.00000 0.16975
Pd2 -0.00004 0.00000 -0.00333
Pd3 -0.00099 0.00000 -0.08260
Pd4 -0.00092 0.00000 -0.08257
Pd5 0.00000 0.00000 -0.00207
Pd6 -0.00002 0.00000 0.00264
Os1 0.00000 0.00000 -0.00163
Os2 0.00001 0.00000 -0.00052
Os3 0.00000 0.00000 -0.00188
Os4 0.00001 0.00000 0.00280
Os5 0.00001 0.00000 0.00051
Os6 0.00001 0.00000 0.00095
Os7 0.00000 0.00000 -0.00275
Os8 -0.00002 0.00000 0.00239
Os9 0.00000 0.00000 -0.00450
Os10 0.00000 0.00000 0.00282

Pd2 moved by 0.00116 0.00000 0.01496
Pd1 0.00004 0.00000 0.00416
Pd2 -0.00266 0.00000 -0.19568
Pd3 0.00093 0.00000 0.08040
Pd4 0.00000 0.00000 -0.00199
Pd5 0.00000 0.00000 -0.00068
Pd6 0.00000 0.00000 0.00184
Os1 -0.00003 0.00000 -0.00093
Os2 0.00000 0.00000 -0.00028
Os3 0.00000 0.00000 -0.00202
Os4 0.00001 0.00000 0.00261
Os5 0.00043 0.00000 0.02591
Os6 0.00001 0.00000 0.00130
Os7 0.00001 0.00000 -0.00694
Os8 0.00000 0.00000 0.00675
Os9 0.00127 0.00000 0.08183
Os10 0.00000 0.00000 0.00372

Pd2 moved by -0.00116 0.00000 -0.01496
Pd1 -0.00004 0.00000 -0.00163
Pd2 0.00273 0.00000 0.19698
Pd3 -0.00082 0.00000 -0.07526
Pd4 0.00000 0.00000 0.00017
Pd5 0.00000 0.00000 -0.00095
Pd6 0.00000 0.00000 0.00308
Os1 0.00004 0.00000 -0.00192
Os2 0.00000 0.00000 -0.00038
Os3 0.00000 0.00000 -0.00205
Os4 -0.00001 0.00000 0.00284
Os5 -0.00046 0.00000 -0.02367
Os6 -0.00001 0.00000 0.00081
Os7 -0.00001 0.00000 0.00036
Os8 0.00000 0.00000 -0.00108
Os9 -0.00142 0.00000 -0.09987
Os10 0.00000 0.00000 0.00259

Pd3 moved by 0.00116 0.00000 0.01496
Pd1 0.00100 0.00000 0.08418
Pd2 0.00081 0.00000 0.07509
Pd3 -0.00173 0.00000 -0.16275
Pd4 -0.00013 0.00000 -0.00063
Pd5 -0.00001 0.00000 -0.00112
Pd6 -0.00002 0.00000 0.00286
Os1 0.00001 0.00000 -0.00127
Os2 0.00000 0.00000 -0.00058
Os3 0.00001 0.00000 -0.00181
Os4 -0.00001 0.00000 0.00254
Os5 0.00010 0.00000 0.00210
Os6 -0.00001 0.00000 0.00113
Os7 -0.00001 0.00000 -0.00364
Os8 -0.00001 0.00000 0.00277
Os9 -0.00003 0.00000 -0.00184
Os10 0.00001 0.00000 0.00296

Pd3 moved by -0.00116 0.00000 -0.01496
Pd1 -0.00088 0.00000 -0.07722
Pd2 -0.00094 0.00000 -0.08056
Pd3 0.00175 0.00000 0.16387
Pd4 0.00012 0.00000 -0.00122
Pd5 0.00001 0.00000 -0.00053
Pd6 0.00001 0.00000 0.00205
Os1 -0.00001 0.00000 -0.00162
Os2 0.00000 0.00000 -0.00009
Os3 -0.00001 0.00000 -0.00225
Os4 0.00001 0.00000 0.00291
Os5 -0.00011 0.00000 0.00099
Os6 0.00001 0.00000 0.00106
Os7 0.00001 0.00000 -0.00302
Os8 0.00001 0.00000 0.00287
Os9 0.00004 0.00000 -0.01059
Os10 -0.00001 0.00000 0.00335

Pd4 moved by 0.00116 0.00000 0.01496
Pd1 0.00091 0.00000 0.08293
Pd2 0.00000 0.00000 -0.00148
Pd3 -0.00012 0.00000 0.00064
Pd4 -0.00152 0.00000 -0.16477
Pd5 0.00068 0.00000 0.07902
Pd6 0.00002 0.00000 0.00490
Os1 0.00000 0.00000 -0.00127
Os2 0.00001 0.00000 0.00020
Os3 0.00000 0.00000 -0.00163
Os4 0.00001 0.00000 0.00204
Os5 -0.00001 0.00000 0.00122
Os6 0.00001 0.00000 0.00127
Os7 -0.00001 0.00000 -0.00320
Os8 0.00000 0.00000 0.00235
Os9 0.00002 0.00000 -0.00460
Os10 0.00000 0.00000 0.00237

Pd4 moved by -0.00116 0.00000 -0.01496
Pd1 -0.00104 0.00000 -0.08489
Pd2 0.00000 0.00000 0.00066
Pd3 0.00013 0.00000 0.00006
Pd4 0.00154 0.00000 0.16299
Pd5 -0.00059 0.00000 -0.07619
Pd6 -0.00001 0.00000 0.00000
Os1 0.00000 0.00000 -0.00161
Os2 -0.00001 0.00000 -0.00087
Os3 0.00000 0.00000 -0.00238
Os4 -0.00001 0.00000 0.00337
Os5 0.00001 0.00000 0.00190
Os6 -0.00001 0.00000 0.00093
Os7 0.00001 0.00000 -0.00349
Os8 0.00000 0.00000 0.00329
Os9 -0.00002 0.00000 -0.00770
Os10 0.00000 0.00000 0.00391

Pd5 moved by 0.00116 0.00000 0.01496
Pd1 0.00000 0.00000 0.00254
Pd2 0.00000 0.00000 -0.00031
Pd3 -0.00001 0.00000 0.00005
Pd4 0.00059 0.00000 0.07449
Pd5 -0.00156 0.00000 -0.16373
Pd6 0.00090 0.00000 0.08398
Os1 0.00000 0.00000 -0.00166
Os2 0.00003 0.00000 0.00020
Os3 0.00002 0.00000 -0.00132
Os4 0.00001 0.00000 0.00225
Os5 0.00000 0.00000 0.00142
Os6 0.00001 0.00000 0.00151
Os7 -0.00001 0.00000 -0.00336
Os8 -0.00001 0.00000 0.00267
Os9 0.00000 0.00000 -0.00609
Os10 0.00004 0.00000 0.00736

Pd5 moved by -0.00116 0.00000 -0.01496
Pd1 0.00000 0.00000 0.00007
Pd2 0.00000 0.00000 -0.00057
Pd3 0.00001 0.00000 0.00063
Pd4 -0.00068 0.00000 -0.08072
Pd5 0.00153 0.00000 0.16167
Pd6 -0.00078 0.00000 -0.07448
Os1 0.00000 0.00000 -0.00119
Os2 -0.00003 0.00000 -0.00089
Os3 -0.00002 0.00000 -0.00269
Os4 -0.00001 0.00000 0.00315
Os5 0.00000 0.00000 0.00170
Os6 -0.00001 0.00000 0.00067
Os7 0.00001 0.00000 -0.00332
Os8 0.00001 0.00000 0.00297
Os9 0.00000 0.00000 -0.00615
Os10 -0.00004 0.00000 -0.00084

Pd6 moved by 0.00116 0.00000 0.01496
Pd1 0.00002 0.00000 0.00104
Pd2 0.00000 0.00000 -0.00107
Pd3 -0.00002 0.00000 0.00075
Pd4 0.00002 0.00000 0.00155
Pd5 0.00078 0.00000 0.07621
Pd6 -0.00326 0.00000 -0.19480
Os1 0.00006 0.00000 -0.00307
Os2 -0.00017 0.00000 0.01342
Os3 -0.00014 0.00000 0.00596
Os4 -0.00001 0.00000 -0.00020
Os5 0.00002 0.00000 0.00135
Os6 -0.00001 0.00000 0.00212
Os7 0.00003 0.00000 -0.00318
Os8 -0.00002 0.00000 0.00273
Os9 -0.00002 0.00000 -0.00559
Os10 0.00271 0.00000 0.10278

Pd6 moved by -0.00116 0.00000 -0.01496
Pd1 -0.00002 0.00000 0.00147
Pd2 0.00000 0.00000 0.00017
Pd3 0.00001 0.00000 -0.00005
Pd4 -0.00001 0.00000 -0.00334
Pd5 -0.00089 0.00000 -0.08227
Pd6 0.00311 0.00000 0.19755
Os1 -0.00006 0.00000 0.00022
Os2 0.00015 0.00000 -0.01377
Os3 0.00013 0.00000 -0.00984
Os4 0.00001 0.00000 0.00552
Os5 -0.00002 0.00000 0.00175
Os6 0.00001 0.00000 0.00007
Os7 -0.00003 0.00000 -0.00350
Os8 0.00002 0.00000 0.00290
Os9 0.00001 0.00000 -0.00661
Os10 -0.00243 0.00000 -0.09026

Os1 moved by 0.00116 0.00000 0.01496
Pd1 0.00000 0.00000 0.00145
Pd2 -0.00003 0.00000 0.00007
Pd3 0.00001 0.00000 0.00052
Pd4 0.00000 0.00000 -0.00072
Pd5 0.00000 0.00000 -0.00104
Pd6 0.00006 0.00000 0.00079
Os1 -0.01214 0.00000 -0.31172
Os2 -0.00018 0.00000 0.02204
Os3 -0.00014 0.00000 0.01177
Os4 0.00584 0.00000 0.12246
Os5 -0.00004 0.00000 -0.00657
Os6 0.00662 0.00000 0.13536
Os7 -0.00017 0.00000 0.01107
Os8 -0.00003 0.00000 0.02609
Os9 0.00008 0.00000 -0.00772
Os10 0.00014 0.00000 -0.00384

Os1 moved by -0.00116 0.00000 -0.01496
Pd1 0.00000 0.00000 0.00107
Pd2 0.00003 0.00000 -0.00093
Pd3 -0.00001 0.00000 0.00017
Pd4 0.00000 0.00000 -0.00106
Pd5 0.00000 0.00000 -0.00056
Pd6 -0.00006 0.00000 0.00408
Os1 0.01210 0.00000 0.30835
Os2 0.00022 0.00000 -0.02289
Os3 0.00015 0.00000 -0.01588
Os4 -0.00632 0.00000 -0.12868
Os5 0.00001 0.00000 0.00981
Os6 -0.00606 0.00000 -0.12069
Os7 0.00010 0.00000 -0.01800
Os8 0.00004 0.00000 -0.02051
Os9 -0.00004 0.00000 -0.00453
Os10 -0.00017 0.00000 0.01023

Os2 moved by 0.00116 0.00000 0.01496
Pd1 -0.00001 0.00000 0.00146
Pd2 0.00000 0.00000 -0.00040
Pd3 0.00000 0.00000 0.00010
Pd4 0.00001 0.00000 -0.00034
Pd5 0.00003 0.00000 -0.00026
Pd6 -0.00015 0.00000 0.01601
Os1 -0.00019 0.00000 0.02114
Os2 -0.01309 0.00000 -0.35384
Os3 0.00648 0.00000 0.13182
Os4 0.00004 0.00000 0.01763
Os5 0.00004 0.00000 0.00185
Os6 -0.00006 0.00000 -0.00558
Os7 -0.00005 0.00000 -0.00758
Os8 0.00007 0.00000 0.00607
Os9 0.00000 0.00000 -0.00727
Os10 0.00688 0.00000 0.17921

Os2 moved by -0.00116 0.00000 -0.01496
Pd1 0.00001 0.00000 0.00106
Pd2 0.00000 0.00000 -0.00050
Pd3 0.00000 0.00000 0.00059
Pd4 -0.00001 0.00000 -0.00140
Pd5 -0.00003 0.00000 -0.00136
Pd6 0.00018 0.00000 -0.01120
Os1 0.00020 0.00000 -0.02379
Os2 0.01305 0.00000 0.35512
Os3 -0.00594 0.00000 -0.12323
Os4 -0.00011 0.00000 -0.01315
Os5 -0.00002 0.00000 0.00123
Os6 0.00004 0.00000 0.00805
Os7 0.00009 0.00000 0.00076
Os8 -0.00008 0.00000 -0.00046
Os9 -0.00003 0.00000 -0.00488
Os10 -0.00737 0.00000 -0.18685

Os3 moved by 0.00116 0.00000 0.01496
Pd1 0.00000 0.00000 0.00112
Pd2 0.00001 0.00000 -0.00041
Pd3 0.00001 0.00000 0.00056
Pd4 0.00000 0.00000 -0.00052
Pd5 0.00002 0.00000 -0.00010
Pd6 -0.00013 0.00000 0.01030
Os1 -0.00016 0.00000 0.01238
Os2 0.00592 0.00000 0.12097
Os3 -0.01145 0.00000 -0.29467
Os4 0.00577 0.00000 0.12167
Os5 0.00007 0.00000 0.00488
Os6 -0.00006 0.00000 0.02417
Os7 0.00017 0.00000 -0.01118
Os8 -0.00007 0.00000 -0.00093
Os9 -0.00006 0.00000 -0.00724
Os10 -0.00003 0.00000 0.01902

Os3 moved by -0.00116 0.00000 -0.01496
Pd1 0.00000 0.00000 0.00141
Pd2 0.00000 0.00000 -0.00045
Pd3 -0.00001 0.00000 0.00010
Pd4 0.00000 0.00000 -0.00126
Pd5 -0.00002 0.00000 -0.00147
Pd6 0.00014 0.00000 -0.00548
Os1 0.00013 0.00000 -0.01527
Os2 -0.00650 0.00000 -0.13412
Os3 0.01152 0.00000 0.29256
Os4 -0.00529 0.00000 -0.10594
Os5 -0.00006 0.00000 -0.00164
Os6 0.00004 0.00000 -0.02155
Os7 -0.00015 0.00000 0.00439
Os8 0.00006 0.00000 0.00640
Os9 0.00005 0.00000 -0.00502
Os10 0.00008 0.00000 -0.01264

Os4 moved by 0.00116 0.00000 0.01496
Pd1 -0.00001 0.00000 0.00119
Pd2 0.00001 0.00000 -0.00055
Pd3 -0.00001 0.00000 0.00015
Pd4 0.00001 0.00000 -0.00156
Pd5 0.00001 0.00000 -0.00124
Pd6 -0.00001 0.00000 -0.00045
Os1 0.00633 0.00000 0.13006
Os2 0.00009 0.00000 0.01522
Os3 0.00529 0.00000 0.10647
Os4 -0.01133 0.00000 -0.29914
Os5 -0.00015 0.00000 -0.00190
Os6 -0.00009 0.00000 0.01537
Os7 -0.00038 0.00000 0.02114
Os8 0.00020 0.00000 -0.00522
Os9 0.00018 0.00000 -0.00233
Os10 -0.00015 0.00000 0.02279

Os4 moved by -0.00116 0.00000 -0.01496
Pd1 0.00001 0.00000 0.00134
Pd2 -0.00001 0.00000 -0.00032
Pd3 0.00000 0.00000 0.00052
Pd4 -0.00001 0.00000 -0.00023
Pd5 -0.00001 0.00000 -0.00034
Pd6 0.00001 0.00000 0.00528
Os1 -0.00583 0.00000 -0.12106
Os2 -0.00006 0.00000 -0.01553
Os3 -0.00577 0.00000 -0.12114
Os4 0.01132 0.00000 0.30320
Os5 0.00014 0.00000 0.00491
Os6 0.00007 0.00000 -0.01314
Os7 0.00035 0.00000 -0.02777
Os8 -0.00018 0.00000 0.01085
Os9 -0.00017 0.00000 -0.00984
Os10 0.00014 0.00000 -0.01673

Os5 moved by 0.00116 0.00000 0.01496
Pd1 -0.00001 0.00000 0.00225
Pd2 0.00045 0.00000 0.02439
Pd3 0.00011 0.00000 0.00089
Pd4 -0.00001 0.00000 -0.00120
Pd5 0.00000 0.00000 -0.00093
Pd6 0.00002 0.00000 0.00224
Os1 -0.00001 0.00000 -0.00976
Os2 0.00001 0.00000 -0.00003
Os3 0.00007 0.00000 0.00121
Os4 -0.00017 0.00000 -0.00057
Os5 -0.01305 0.00000 -0.35742
Os6 -0.00022 0.00000 0.02428
Os7 0.00019 0.00000 0.01152
Os8 0.00617 0.00000 0.12671
Os9 0.00641 0.00000 0.17412
Os10 0.00004 0.00000 0.00230

Os5 moved by -0.00116 0.00000 -0.01496
Pd1 0.00001 0.00000 0.00016
Pd2 -0.00044 0.00000 -0.02519
Pd3 -0.00010 0.00000 -0.00022
Pd4 0.00001 0.00000 -0.00053
Pd5 0.00000 0.00000 -0.00065
Pd6 -0.00002 0.00000 0.00263
Os1 0.00004 0.00000 0.00662
Os2 -0.00004 0.00000 -0.00064
Os3 -0.00006 0.00000 -0.00531
Os4 0.00013 0.00000 0.00624
Os5 0.01310 0.00000 0.35788
Os6 0.00021 0.00000 -0.02231
Os7 -0.00012 0.00000 -0.01721
Os8 -0.00670 0.00000 -0.13371
Os9 -0.00599 0.00000 -0.17178
Os10 -0.00002 0.00000 0.00401

Os6 moved by 0.00116 0.00000 0.01496
Pd1 -0.00001 0.00000 0.00140
Pd2 0.00001 0.00000 -0.00020
Pd3 -0.00001 0.00000 0.00035
Pd4 0.00001 0.00000 -0.00072
Pd5 0.00001 0.00000 -0.00038
Pd6 -0.00001 0.00000 0.00344
Os1 0.00606 0.00000 0.12036
Os2 -0.00003 0.00000 -0.00720
Os3 -0.00005 0.00000 0.02079
Os4 -0.00004 0.00000 0.01713
Os5 -0.00024 0.00000 0.02497
Os6 -0.01212 0.00000 -0.30923
Os7 0.00631 0.00000 0.12837
Os8 -0.00013 0.00000 0.01665
Os9 0.00023 0.00000 -0.01568
Os10 0.00001 0.00000 -0.00007

Os6 moved by -0.00116 0.00000 -0.01496
Pd1 0.00001 0.00000 0.00112
Pd2 -0.00001 0.00000 -0.00069
Pd3 0.00001 0.00000 0.00029
Pd4 -0.00001 0.00000 -0.00107
Pd5 -0.00001 0.00000 -0.00121
Pd6 0.00001 0.00000 0.00138
Os1 -0.00662 0.00000 -0.13569
Os2 0.00006 0.00000 0.00644
Os3 0.00004 0.00000 -0.02492
Os4 0.00011 0.00000 -0.01139
Os5 0.00020 0.00000 -0.02163
Os6 0.01216 0.00000 0.31183
Os7 -0.00584 0.00000 -0.12330
Os8 0.00012 0.00000 -0.01104
Os9 -0.00020 0.00000 0.00341
Os10 -0.00004 0.00000 0.00646

Os7 moved by 0.00116 0.00000 0.01496
Pd1 0.00000 0.00000 0.00069
Pd2 0.00001 0.00000 -0.00409
Pd3 -0.00001 0.00000 0.00001
Pd4 0.00000 0.00000 -0.00076
Pd5 -0.00001 0.00000 -0.00082
Pd6 0.00003 0.00000 0.00261
Os1 -0.00013 0.00000 0.01305
Os2 -0.00007 0.00000 -0.00449
Os3 0.00016 0.00000 -0.00983
Os4 -0.00035 0.00000 0.02719
Os5 0.00015 0.00000 0.01566
Os6 0.00582 0.00000 0.12097
Os7 -0.01114 0.00000 -0.30157
Os8 0.00562 0.00000 0.12035
Os9 -0.00022 0.00000 0.01426
Os10 0.00012 0.00000 0.00675

Os7 moved by -0.00116 0.00000 -0.01496
Pd1 -0.00001 0.00000 0.00183
Pd2 -0.00001 0.00000 0.00321
Pd3 0.00000 0.00000 0.00063
Pd4 0.00001 0.00000 -0.00105
Pd5 0.00001 0.00000 -0.00078
Pd6 -0.00004 0.00000 0.00229
Os1 0.00014 0.00000 -0.01600
Os2 0.00008 0.00000 0.00386
Os3 -0.00017 0.00000 0.00574
Os4 0.00037 0.00000 -0.02172
Os5 -0.00016 0.00000 -0.01303
Os6 -0.00633 0.00000 -0.13069
Os7 0.01116 0.00000 0.29630
Os8 -0.00515 0.00000 -0.10414
Os9 0.00021 0.00000 -0.02598
Os10 -0.00013 0.00000 -0.00046

Os8 moved by 0.00116 0.00000 0.01496
Pd1 0.00001 0.00000 0.00167
Pd2 0.00000 0.00000 0.00347
Pd3 -0.00001 0.00000 0.00027
Pd4 0.00000 0.00000 -0.00135
Pd5 -0.00001 0.00000 -0.00095
Pd6 -0.00002 0.00000 0.00236
Os1 -0.00002 0.00000 0.02162
Os2 0.00006 0.00000 0.00288
Os3 -0.00006 0.00000 -0.00561
Os4 0.00018 0.00000 -0.00524
Os5 0.00674 0.00000 0.13812
Os6 -0.00011 0.00000 0.01501
Os7 0.00516 0.00000 0.10381
Os8 -0.01162 0.00000 -0.29318
Os9 -0.00025 0.00000 0.01465
Os10 -0.00004 0.00000 0.00249

Os8 moved by -0.00116 0.00000 -0.01496
Pd1 -0.00002 0.00000 0.00085
Pd2 0.00001 0.00000 -0.00435
Pd3 0.00001 0.00000 0.00038
Pd4 0.00000 0.00000 -0.00042
Pd5 0.00001 0.00000 -0.00065
Pd6 0.00002 0.00000 0.00253
Os1 0.00005 0.00000 -0.02499
Os2 -0.00008 0.00000 -0.00365
Os3 0.00007 0.00000 0.00171
Os4 -0.00020 0.00000 0.01084
Os5 -0.00614 0.00000 -0.12233
Os6 0.00013 0.00000 -0.01268
Os7 -0.00562 0.00000 -0.12069
Os8 0.01152 0.00000 0.29643
Os9 0.00019 0.00000 -0.02681
Os10 0.00005 0.00000 0.00382

Os9 moved by 0.00116 0.00000 0.01496
Pd1 0.00000 0.00000 -0.00037
Pd2 0.00144 0.00000 0.09287
Pd3 -0.00004 0.00000 0.00478
Pd4 0.00002 0.00000 0.00067
Pd5 0.00000 0.00000 -0.00078
Pd6 -0.00002 0.00000 0.00298
Os1 0.00006 0.00000 -0.00308
Os2 0.00001 0.00000 -0.00154
Os3 -0.00005 0.00000 -0.00316
Os4 0.00016 0.00000 0.00657
Os5 0.00592 0.00000 0.16692
Os6 0.00021 0.00000 -0.00861
Os7 -0.00020 0.00000 0.01720
Os8 -0.00021 0.00000 0.02325
Os9 -0.00724 0.00000 -0.30138
Os10 -0.00006 0.00000 0.00366

Os9 moved by -0.00116 0.00000 -0.01496
Pd1 0.00000 0.00000 0.00284
Pd2 -0.00124 0.00000 -0.08877
Pd3 0.00004 0.00000 -0.00397
Pd4 -0.00002 0.00000 -0.00243
Pd5 0.00000 0.00000 -0.00084
Pd6 0.00001 0.00000 0.00197
Os1 -0.00005 0.00000 0.00012
Os2 -0.00002 0.00000 0.00085
Os3 0.00006 0.00000 -0.00094
Os4 -0.00019 0.00000 -0.00094
Os5 -0.00649 0.00000 -0.17893
Os6 -0.00022 0.00000 0.01048
Os7 0.00023 0.00000 -0.02306
Os8 0.00023 0.00000 -0.01820
Os9 0.00758 0.00000 0.29919
Os10 0.00008 0.00000 0.00263

Os10 moved by 0.00116 0.00000 0.01496
Pd1 0.00000 0.00000 0.00159
Pd2 0.00000 0.00000 0.00010
Pd3 0.00001 0.00000 0.00015
Pd4 0.00000 0.00000 -0.00162
Pd5 0.00004 0.00000 0.00316
Pd6 0.00242 0.00000 0.09611
Os1 0.00016 0.00000 -0.00843
Os2 0.00739 0.00000 0.18979
Os3 -0.00007 0.00000 0.01426
Os4 -0.00016 0.00000 0.02211
Os5 0.00004 0.00000 0.00067
Os6 0.00002 0.00000 -0.00210
Os7 0.00014 0.00000 0.00023
Os8 -0.00005 0.00000 0.00216
Os9 -0.00008 0.00000 -0.00556
Os10 -0.00988 0.00000 -0.31261

Os10 moved by -0.00116 0.00000 -0.01496
Pd1 0.00000 0.00000 0.00089
Pd2 0.00000 0.00000 -0.00102
Pd3 -0.00001 0.00000 0.00055
Pd4 0.00000 0.00000 -0.00009
Pd5 -0.00003 0.00000 -0.00503
Pd6 -0.00272 0.00000 -0.09694
Os1 -0.00015 0.00000 0.00563
Os2 -0.00686 0.00000 -0.17627
Os3 0.00004 0.00000 -0.01741
Os4 0.00013 0.00000 -0.01741
Os5 -0.00002 0.00000 0.00238
Os6 -0.00003 0.00000 0.00442
Os7 -0.00011 0.00000 -0.00698
Os8 0.00004 0.00000 0.00349
Os9 0.00006 0.00000 -0.00659
Os10 0.00967 0.00000 0.31037
```

### The stretched cell

Its vectors, as rows in Å, are:

```
 2.7397   0.0000   0.0000
-1.3699   2.3727   0.0000
 0.0000   0.0000  35.3982
```

It returned this stress in GPa, positive in tension:

```
3.6098  0.0000  0.0000
0.0000  3.6098  0.0000
0.0000  0.0000  3.6405
```

So its pressure is -3.6160 GPa from the relaxed cell's -0.0041, at a volume +1.20% from it. The largest force left on an atom is 2.5 meV/Å. Its displaced cells returned these forces in eV/Å, with the shifts in Å:

```
at rest
Pd1 0.00000 0.00000 -0.00039
Pd2 0.00000 0.00000 -0.00247
Pd3 0.00000 0.00000 0.00101
Pd4 0.00000 0.00000 -0.00038
Pd5 0.00000 0.00000 -0.00020
Pd6 0.00000 0.00000 0.00192
Os1 0.00000 0.00000 0.00103
Os2 0.00000 0.00000 -0.00023
Os3 0.00000 0.00000 0.00091
Os4 0.00000 0.00000 -0.00200
Os5 0.00000 0.00000 -0.00094
Os6 0.00000 0.00000 -0.00068
Os7 0.00000 0.00000 0.00254
Os8 0.00000 0.00000 -0.00189
Os9 0.00000 0.00000 -0.00042
Os10 0.00000 0.00000 0.00217

Pd1 moved by 0.00116 0.00000 0.01496
Pd1 -0.00156 0.00000 -0.13757
Pd2 0.00003 0.00000 -0.00002
Pd3 0.00070 0.00000 0.06432
Pd4 0.00082 0.00000 0.07006
Pd5 0.00000 0.00000 0.00086
Pd6 0.00002 0.00000 0.00183
Os1 0.00000 0.00000 0.00119
Os2 -0.00001 0.00000 -0.00005
Os3 0.00000 0.00000 0.00079
Os4 -0.00001 0.00000 -0.00205
Os5 -0.00001 0.00000 -0.00006
Os6 -0.00001 0.00000 -0.00057
Os7 0.00001 0.00000 0.00210
Os8 0.00001 0.00000 -0.00156
Os9 0.00000 0.00000 -0.00169
Os10 0.00000 0.00000 0.00244

Pd1 moved by -0.00116 0.00000 -0.01496
Pd1 0.00155 0.00000 0.13677
Pd2 -0.00003 0.00000 -0.00491
Pd3 -0.00079 0.00000 -0.06617
Pd4 -0.00073 0.00000 -0.06685
Pd5 0.00000 0.00000 -0.00129
Pd6 -0.00001 0.00000 0.00198
Os1 0.00000 0.00000 0.00086
Os2 0.00001 0.00000 -0.00040
Os3 0.00000 0.00000 0.00104
Os4 0.00001 0.00000 -0.00194
Os5 0.00001 0.00000 -0.00184
Os6 0.00001 0.00000 -0.00080
Os7 -0.00001 0.00000 0.00302
Os8 -0.00001 0.00000 -0.00224
Os9 0.00000 0.00000 0.00087
Os10 0.00000 0.00000 0.00192

Pd2 moved by 0.00116 0.00000 0.01496
Pd1 0.00003 0.00000 0.00205
Pd2 -0.00226 0.00000 -0.16772
Pd3 0.00075 0.00000 0.06570
Pd4 0.00000 0.00000 -0.00117
Pd5 0.00000 0.00000 -0.00010
Pd6 0.00000 0.00000 0.00146
Os1 -0.00003 0.00000 0.00143
Os2 0.00000 0.00000 -0.00022
Os3 0.00000 0.00000 0.00098
Os4 0.00001 0.00000 -0.00209
Os5 0.00041 0.00000 0.02187
Os6 0.00001 0.00000 -0.00048
Os7 0.00001 0.00000 -0.00065
Os8 0.00000 0.00000 0.00163
Os9 0.00107 0.00000 0.07472
Os10 0.00000 0.00000 0.00258

Pd2 moved by -0.00116 0.00000 -0.01496
Pd1 -0.00003 0.00000 -0.00283
Pd2 0.00233 0.00000 0.16498
Pd3 -0.00066 0.00000 -0.05980
Pd4 0.00000 0.00000 0.00039
Pd5 0.00000 0.00000 -0.00033
Pd6 0.00000 0.00000 0.00241
Os1 0.00003 0.00000 0.00065
Os2 0.00000 0.00000 -0.00025
Os3 -0.00001 0.00000 0.00082
Os4 -0.00001 0.00000 -0.00188
Os5 -0.00045 0.00000 -0.02454
Os6 -0.00001 0.00000 -0.00095
Os7 -0.00001 0.00000 0.00582
Os8 0.00000 0.00000 -0.00539
Os9 -0.00120 0.00000 -0.08085
Os10 0.00000 0.00000 0.00176

Pd3 moved by 0.00116 0.00000 0.01496
Pd1 0.00080 0.00000 0.06679
Pd2 0.00065 0.00000 0.05832
Pd3 -0.00138 0.00000 -0.13080
Pd4 -0.00010 0.00000 -0.00020
Pd5 -0.00001 0.00000 -0.00033
Pd6 -0.00001 0.00000 0.00227
Os1 0.00001 0.00000 0.00124
Os2 0.00000 0.00000 -0.00044
Os3 0.00001 0.00000 0.00108
Os4 0.00000 0.00000 -0.00218
Os5 0.00009 0.00000 -0.00036
Os6 -0.00001 0.00000 -0.00067
Os7 -0.00001 0.00000 0.00217
Os8 -0.00001 0.00000 -0.00178
Os9 -0.00003 0.00000 0.00287
Os10 0.00001 0.00000 0.00202

Pd3 moved by -0.00116 0.00000 -0.01496
Pd1 -0.00069 0.00000 -0.06370
Pd2 -0.00076 0.00000 -0.06720
Pd3 0.00139 0.00000 0.13316
Pd4 0.00010 0.00000 -0.00059
Pd5 0.00001 0.00000 -0.00012
Pd6 0.00002 0.00000 0.00158
Os1 -0.00001 0.00000 0.00081
Os2 0.00000 0.00000 -0.00003
Os3 -0.00001 0.00000 0.00074
Os4 0.00000 0.00000 -0.00180
Os5 -0.00010 0.00000 -0.00154
Os6 0.00001 0.00000 -0.00070
Os7 0.00001 0.00000 0.00293
Os8 0.00001 0.00000 -0.00199
Os9 0.00004 0.00000 -0.00388
Os10 -0.00001 0.00000 0.00232

Pd4 moved by 0.00116 0.00000 0.01496
Pd1 0.00072 0.00000 0.06609
Pd2 0.00000 0.00000 -0.00322
Pd3 -0.00010 0.00000 0.00122
Pd4 -0.00119 0.00000 -0.13306
Pd5 0.00053 0.00000 0.06384
Pd6 0.00002 0.00000 0.00392
Os1 0.00000 0.00000 0.00119
Os2 0.00001 0.00000 0.00026
Os3 0.00000 0.00000 0.00122
Os4 0.00001 0.00000 -0.00258
Os5 -0.00001 0.00000 -0.00121
Os6 0.00001 0.00000 -0.00054
Os7 -0.00001 0.00000 0.00264
Os8 0.00000 0.00000 -0.00227
Os9 0.00002 0.00000 0.00083
Os10 0.00000 0.00000 0.00166

Pd4 moved by -0.00116 0.00000 -0.01496
Pd1 -0.00082 0.00000 -0.07082
Pd2 0.00000 0.00000 -0.00166
Pd3 0.00010 0.00000 0.00083
Pd4 0.00121 0.00000 0.13241
Pd5 -0.00046 0.00000 -0.06043
Pd6 -0.00001 0.00000 -0.00007
Os1 0.00000 0.00000 0.00087
Os2 -0.00001 0.00000 -0.00072
Os3 0.00000 0.00000 0.00063
Os4 -0.00001 0.00000 -0.00143
Os5 0.00001 0.00000 -0.00066
Os6 -0.00001 0.00000 -0.00082
Os7 0.00001 0.00000 0.00244
Os8 0.00000 0.00000 -0.00150
Os9 -0.00002 0.00000 -0.00172
Os10 0.00000 0.00000 0.00264

Pd5 moved by 0.00116 0.00000 0.01496
Pd1 0.00000 0.00000 0.00071
Pd2 0.00000 0.00000 -0.00235
Pd3 -0.00001 0.00000 0.00092
Pd4 0.00045 0.00000 0.05984
Pd5 -0.00124 0.00000 -0.13177
Pd6 0.00072 0.00000 0.06827
Os1 0.00000 0.00000 0.00079
Os2 0.00002 0.00000 0.00031
Os3 0.00002 0.00000 0.00161
Os4 0.00001 0.00000 -0.00243
Os5 0.00000 0.00000 -0.00106
Os6 0.00001 0.00000 -0.00029
Os7 -0.00001 0.00000 0.00253
Os8 -0.00001 0.00000 -0.00203
Os9 0.00000 0.00000 -0.00036
Os10 0.00003 0.00000 0.00533

Pd5 moved by -0.00116 0.00000 -0.01496
Pd1 0.00000 0.00000 -0.00145
Pd2 0.00000 0.00000 -0.00258
Pd3 0.00001 0.00000 0.00113
Pd4 -0.00053 0.00000 -0.06443
Pd5 0.00121 0.00000 0.13099
Pd6 -0.00062 0.00000 -0.06044
Os1 0.00000 0.00000 0.00129
Os2 -0.00002 0.00000 -0.00080
Os3 -0.00001 0.00000 0.00024
Os4 -0.00001 0.00000 -0.00159
Os5 0.00000 0.00000 -0.00082
Os6 0.00000 0.00000 -0.00108
Os7 0.00000 0.00000 0.00256
Os8 0.00001 0.00000 -0.00174
Os9 0.00000 0.00000 -0.00048
Os10 -0.00004 0.00000 -0.00080

Pd6 moved by 0.00116 0.00000 0.01496
Pd1 0.00002 0.00000 -0.00047
Pd2 0.00000 0.00000 -0.00295
Pd3 -0.00002 0.00000 0.00138
Pd4 0.00001 0.00000 0.00161
Pd5 0.00062 0.00000 0.06223
Pd6 -0.00283 0.00000 -0.16609
Os1 0.00006 0.00000 -0.00041
Os2 -0.00016 0.00000 0.01285
Os3 -0.00013 0.00000 0.00831
Os4 -0.00001 0.00000 -0.00467
Os5 0.00002 0.00000 -0.00116
Os6 -0.00001 0.00000 0.00018
Os7 0.00003 0.00000 0.00271
Os8 -0.00002 0.00000 -0.00193
Os9 -0.00002 0.00000 0.00000
Os10 0.00242 0.00000 0.08841

Pd6 moved by -0.00116 0.00000 -0.01496
Pd1 -0.00001 0.00000 -0.00032
Pd2 0.00000 0.00000 -0.00200
Pd3 0.00001 0.00000 0.00069
Pd4 -0.00001 0.00000 -0.00237
Pd5 -0.00072 0.00000 -0.06649
Pd6 0.00269 0.00000 0.16778
Os1 -0.00005 0.00000 0.00249
Os2 0.00014 0.00000 -0.01302
Os3 0.00012 0.00000 -0.00632
Os4 0.00001 0.00000 0.00057
Os5 -0.00002 0.00000 -0.00074
Os6 0.00001 0.00000 -0.00155
Os7 -0.00003 0.00000 0.00238
Os8 0.00002 0.00000 -0.00184
Os9 0.00001 0.00000 -0.00081
Os10 -0.00217 0.00000 -0.07844

Os1 moved by 0.00116 0.00000 0.01496
Pd1 0.00000 0.00000 -0.00023
Pd2 -0.00003 0.00000 -0.00207
Pd3 0.00001 0.00000 0.00125
Pd4 0.00000 0.00000 -0.00022
Pd5 -0.00001 0.00000 -0.00045
Pd6 0.00005 0.00000 0.00047
Os1 -0.01156 0.00000 -0.28517
Os2 -0.00017 0.00000 0.02133
Os3 -0.00014 0.00000 0.01431
Os4 0.00556 0.00000 0.10727
Os5 -0.00002 0.00000 -0.00881
Os6 0.00627 0.00000 0.12167
Os7 -0.00014 0.00000 0.01659
Os8 -0.00003 0.00000 0.02045
Os9 0.00005 0.00000 -0.00182
Os10 0.00015 0.00000 -0.00457

Os1 moved by -0.00116 0.00000 -0.01496
Pd1 0.00000 0.00000 -0.00056
Pd2 0.00003 0.00000 -0.00286
Pd3 -0.00001 0.00000 0.00080
Pd4 0.00000 0.00000 -0.00053
Pd5 0.00000 0.00000 0.00006
Pd6 -0.00006 0.00000 0.00337
Os1 0.01152 0.00000 0.28681
Os2 0.00021 0.00000 -0.02196
Os3 0.00015 0.00000 -0.01255
Os4 -0.00601 0.00000 -0.12237
Os5 -0.00001 0.00000 0.00704
Os6 -0.00575 0.00000 -0.11118
Os7 0.00007 0.00000 -0.01176
Os8 0.00005 0.00000 -0.02426
Os9 -0.00001 0.00000 0.00098
Os10 -0.00018 0.00000 0.00896

Os2 moved by 0.00116 0.00000 0.01496
Pd1 -0.00001 0.00000 -0.00022
Pd2 0.00000 0.00000 -0.00246
Pd3 0.00000 0.00000 0.00082
Pd4 0.00001 0.00000 0.00014
Pd5 0.00002 0.00000 0.00033
Pd6 -0.00013 0.00000 0.01482
Os1 -0.00019 0.00000 0.02279
Os2 -0.01251 0.00000 -0.33042
Os3 0.00615 0.00000 0.12282
Os4 0.00007 0.00000 0.01270
Os5 0.00002 0.00000 -0.00071
Os6 -0.00004 0.00000 -0.00716
Os7 -0.00008 0.00000 -0.00136
Os8 0.00007 0.00000 0.00122
Os9 0.00002 0.00000 -0.00150
Os10 0.00658 0.00000 0.16820

Os2 moved by -0.00116 0.00000 -0.01496
Pd1 0.00001 0.00000 -0.00058
Pd2 0.00000 0.00000 -0.00249
Pd3 -0.00001 0.00000 0.00123
Pd4 -0.00001 0.00000 -0.00084
Pd5 -0.00002 0.00000 -0.00077
Pd6 0.00017 0.00000 -0.01105
Os1 0.00020 0.00000 -0.02050
Os2 0.01246 0.00000 0.33195
Os3 -0.00564 0.00000 -0.10895
Os4 -0.00013 0.00000 -0.01766
Os5 0.00000 0.00000 -0.00122
Os6 0.00002 0.00000 0.00605
Os7 0.00011 0.00000 0.00630
Os8 -0.00008 0.00000 -0.00500
Os9 -0.00005 0.00000 0.00076
Os10 -0.00705 0.00000 -0.17724

Os3 moved by 0.00116 0.00000 0.01496
Pd1 0.00000 0.00000 -0.00052
Pd2 0.00000 0.00000 -0.00238
Pd3 0.00000 0.00000 0.00119
Pd4 0.00000 0.00000 -0.00009
Pd5 0.00001 0.00000 0.00050
Pd6 -0.00012 0.00000 0.00920
Os1 -0.00016 0.00000 0.01445
Os2 0.00562 0.00000 0.10971
Os3 -0.01085 0.00000 -0.26649
Os4 0.00544 0.00000 0.10465
Os5 0.00007 0.00000 0.00220
Os6 -0.00006 0.00000 0.02146
Os7 0.00018 0.00000 -0.00503
Os8 -0.00007 0.00000 -0.00531
Os9 -0.00007 0.00000 -0.00153
Os10 -0.00002 0.00000 0.01799

Os3 moved by -0.00116 0.00000 -0.01496
Pd1 0.00000 0.00000 -0.00027
Pd2 -0.00001 0.00000 -0.00254
Pd3 -0.00001 0.00000 0.00084
Pd4 0.00000 0.00000 -0.00067
Pd5 -0.00002 0.00000 -0.00087
Pd6 0.00013 0.00000 -0.00542
Os1 0.00013 0.00000 -0.01240
Os2 -0.00618 0.00000 -0.12209
Os3 0.01092 0.00000 0.27030
Os4 -0.00499 0.00000 -0.09897
Os5 -0.00006 0.00000 -0.00396
Os6 0.00004 0.00000 -0.02242
Os7 -0.00016 0.00000 0.01001
Os8 0.00007 0.00000 0.00137
Os9 0.00005 0.00000 0.00067
Os10 0.00007 0.00000 -0.01357

Os4 moved by 0.00116 0.00000 0.01496
Pd1 0.00000 0.00000 -0.00045
Pd2 0.00001 0.00000 -0.00257
Pd3 -0.00001 0.00000 0.00083
Pd4 0.00001 0.00000 -0.00095
Pd5 0.00000 0.00000 -0.00061
Pd6 -0.00001 0.00000 -0.00072
Os1 0.00602 0.00000 0.12151
Os2 0.00011 0.00000 0.01510
Os3 0.00499 0.00000 0.09772
Os4 -0.01075 0.00000 -0.27915
Os5 -0.00017 0.00000 -0.00409
Os6 -0.00006 0.00000 0.01329
Os7 -0.00039 0.00000 0.02608
Os8 0.00021 0.00000 -0.00968
Os9 0.00020 0.00000 0.00314
Os10 -0.00016 0.00000 0.02055

Os4 moved by -0.00116 0.00000 -0.01496
Pd1 0.00001 0.00000 -0.00033
Pd2 -0.00001 0.00000 -0.00236
Pd3 0.00000 0.00000 0.00121
Pd4 -0.00001 0.00000 0.00019
Pd5 -0.00001 0.00000 0.00022
Pd6 0.00001 0.00000 0.00451
Os1 -0.00555 0.00000 -0.10812
Os2 -0.00009 0.00000 -0.01524
Os3 -0.00544 0.00000 -0.10589
Os4 0.01073 0.00000 0.27372
Os5 0.00015 0.00000 0.00211
Os6 0.00005 0.00000 -0.01462
Os7 0.00036 0.00000 -0.02097
Os8 -0.00019 0.00000 0.00591
Os9 -0.00018 0.00000 -0.00391
Os10 0.00015 0.00000 -0.01644

Os5 moved by 0.00116 0.00000 0.01496
Pd1 -0.00001 0.00000 0.00045
Pd2 0.00044 0.00000 0.02078
Pd3 0.00009 0.00000 0.00161
Pd4 -0.00001 0.00000 -0.00063
Pd5 0.00000 0.00000 -0.00031
Pd6 0.00003 0.00000 0.00171
Os1 0.00000 0.00000 -0.00701
Os2 0.00000 0.00000 0.00002
Os3 0.00007 0.00000 0.00396
Os4 -0.00018 0.00000 -0.00498
Os5 -0.01247 0.00000 -0.33679
Os6 -0.00022 0.00000 0.02153
Os7 0.00020 0.00000 0.01733
Os8 0.00586 0.00000 0.11057
Os9 0.00614 0.00000 0.17041
Os10 0.00005 0.00000 0.00136

Os5 moved by -0.00116 0.00000 -0.01496
Pd1 0.00001 0.00000 -0.00133
Pd2 -0.00042 0.00000 -0.02561
Pd3 -0.00009 0.00000 0.00044
Pd4 0.00001 0.00000 -0.00008
Pd5 0.00000 0.00000 -0.00008
Pd6 -0.00002 0.00000 0.00211
Os1 0.00002 0.00000 0.00884
Os2 -0.00003 0.00000 -0.00049
Os3 -0.00006 0.00000 -0.00219
Os4 0.00014 0.00000 0.00122
Os5 0.01252 0.00000 0.33225
Os6 0.00021 0.00000 -0.02312
Os7 -0.00015 0.00000 -0.01126
Os8 -0.00636 0.00000 -0.12639
Os9 -0.00575 0.00000 -0.15729
Os10 -0.00003 0.00000 0.00298

Os6 moved by 0.00116 0.00000 0.01496
Pd1 -0.00001 0.00000 -0.00028
Pd2 0.00000 0.00000 -0.00224
Pd3 -0.00001 0.00000 0.00103
Pd4 0.00001 0.00000 -0.00024
Pd5 0.00000 0.00000 0.00020
Pd6 -0.00001 0.00000 0.00275
Os1 0.00574 0.00000 0.11154
Os2 -0.00001 0.00000 -0.00689
Os3 -0.00005 0.00000 0.02282
Os4 -0.00002 0.00000 0.01212
Os5 -0.00023 0.00000 0.02148
Os6 -0.01153 0.00000 -0.28695
Os7 0.00599 0.00000 0.12321
Os8 -0.00012 0.00000 0.01151
Os9 0.00023 0.00000 -0.00940
Os10 -0.00001 0.00000 -0.00067

Os6 moved by -0.00116 0.00000 -0.01496
Pd1 0.00001 0.00000 -0.00051
Pd2 -0.00001 0.00000 -0.00272
Pd3 0.00001 0.00000 0.00099
Pd4 -0.00001 0.00000 -0.00052
Pd5 -0.00001 0.00000 -0.00058
Pd6 0.00001 0.00000 0.00102
Os1 -0.00628 0.00000 -0.12131
Os2 0.00004 0.00000 0.00633
Os3 0.00004 0.00000 -0.02106
Os4 0.00009 0.00000 -0.01580
Os5 0.00020 0.00000 -0.02317
Os6 0.01157 0.00000 0.28592
Os7 -0.00555 0.00000 -0.10692
Os8 0.00011 0.00000 -0.01529
Os9 -0.00020 0.00000 0.00854
Os10 -0.00003 0.00000 0.00507

Os7 moved by 0.00116 0.00000 0.01496
Pd1 0.00001 0.00000 -0.00085
Pd2 0.00001 0.00000 -0.00569
Pd3 -0.00001 0.00000 0.00063
Pd4 -0.00001 0.00000 -0.00029
Pd5 -0.00001 0.00000 -0.00022
Pd6 0.00003 0.00000 0.00208
Os1 -0.00010 0.00000 0.01517
Os2 -0.00009 0.00000 -0.00405
Os3 0.00016 0.00000 -0.00663
Os4 -0.00036 0.00000 0.02156
Os5 0.00017 0.00000 0.01311
Os6 0.00553 0.00000 0.10870
Os7 -0.01054 0.00000 -0.27107
Os8 0.00529 0.00000 0.10337
Os9 -0.00023 0.00000 0.01861
Os10 0.00013 0.00000 0.00556

Os7 moved by -0.00116 0.00000 -0.01496
Pd1 -0.00001 0.00000 0.00007
Pd2 -0.00001 0.00000 0.00075
Pd3 0.00001 0.00000 0.00139
Pd4 0.00001 0.00000 -0.00049
Pd5 0.00000 0.00000 -0.00018
Pd6 -0.00003 0.00000 0.00177
Os1 0.00011 0.00000 -0.01318
Os2 0.00010 0.00000 0.00362
Os3 -0.00018 0.00000 0.00841
Os4 0.00039 0.00000 -0.02550
Os5 -0.00018 0.00000 -0.01545
Os6 -0.00601 0.00000 -0.12142
Os7 0.01057 0.00000 0.27764
Os8 -0.00484 0.00000 -0.09721
Os9 0.00022 0.00000 -0.01897
Os10 -0.00015 0.00000 -0.00125

Os8 moved by 0.00116 0.00000 0.01496
Pd1 0.00001 0.00000 -0.00006
Pd2 0.00000 0.00000 0.00103
Pd3 -0.00001 0.00000 0.00111
Pd4 0.00000 0.00000 -0.00075
Pd5 -0.00001 0.00000 -0.00034
Pd6 -0.00002 0.00000 0.00188
Os1 -0.00003 0.00000 0.02316
Os2 0.00007 0.00000 0.00283
Os3 -0.00007 0.00000 -0.00236
Os4 0.00018 0.00000 -0.00971
Os5 0.00640 0.00000 0.12359
Os6 -0.00011 0.00000 0.01277
Os7 0.00485 0.00000 0.09805
Os8 -0.01100 0.00000 -0.27262
Os9 -0.00024 0.00000 0.01997
Os10 -0.00004 0.00000 0.00146

Os8 moved by -0.00116 0.00000 -0.01496
Pd1 -0.00001 0.00000 -0.00073
Pd2 0.00000 0.00000 -0.00597
Pd3 0.00001 0.00000 0.00091
Pd4 0.00000 0.00000 0.00001
Pd5 0.00001 0.00000 -0.00005
Pd6 0.00002 0.00000 0.00196
Os1 0.00005 0.00000 -0.02156
Os2 -0.00009 0.00000 -0.00339
Os3 0.00007 0.00000 0.00432
Os4 -0.00021 0.00000 0.00588
Os5 -0.00582 0.00000 -0.11339
Os6 0.00012 0.00000 -0.01402
Os7 -0.00528 0.00000 -0.10253
Os8 0.01090 0.00000 0.26645
Os9 0.00017 0.00000 -0.02075
Os10 0.00005 0.00000 0.00288

Os9 moved by 0.00116 0.00000 0.01496
Pd1 0.00000 0.00000 -0.00169
Pd2 0.00122 0.00000 0.07758
Pd3 -0.00004 0.00000 0.00446
Pd4 0.00002 0.00000 0.00091
Pd5 0.00000 0.00000 -0.00016
Pd6 -0.00001 0.00000 0.00234
Os1 0.00004 0.00000 -0.00040
Os2 0.00002 0.00000 -0.00137
Os3 -0.00006 0.00000 -0.00021
Os4 0.00018 0.00000 0.00162
Os5 0.00568 0.00000 0.15567
Os6 0.00021 0.00000 -0.00981
Os7 -0.00021 0.00000 0.02174
Os8 -0.00020 0.00000 0.01818
Os9 -0.00678 0.00000 -0.27165
Os10 -0.00007 0.00000 0.00278

Os9 moved by -0.00116 0.00000 -0.01496
Pd1 0.00000 0.00000 0.00086
Pd2 -0.00105 0.00000 -0.07795
Pd3 0.00003 0.00000 -0.00228
Pd4 -0.00002 0.00000 -0.00165
Pd5 0.00000 0.00000 -0.00026
Pd6 0.00002 0.00000 0.00154
Os1 -0.00003 0.00000 0.00240
Os2 -0.00004 0.00000 0.00089
Os3 0.00006 0.00000 0.00198
Os4 -0.00020 0.00000 -0.00543
Os5 -0.00622 0.00000 -0.17197
Os6 -0.00022 0.00000 0.00813
Os7 0.00024 0.00000 -0.01586
Os8 0.00021 0.00000 -0.02254
Os9 0.00711 0.00000 0.28060
Os10 0.00009 0.00000 0.00153

Os10 moved by 0.00116 0.00000 0.01496
Pd1 0.00000 0.00000 -0.00015
Pd2 0.00000 0.00000 -0.00207
Pd3 0.00001 0.00000 0.00089
Pd4 0.00000 0.00000 -0.00083
Pd5 0.00004 0.00000 0.00274
Pd6 0.00216 0.00000 0.08277
Os1 0.00017 0.00000 -0.00569
Os2 0.00707 0.00000 0.17930
Os3 -0.00006 0.00000 0.01714
Os4 -0.00017 0.00000 0.01614
Os5 0.00005 0.00000 -0.00178
Os6 0.00000 0.00000 -0.00350
Os7 0.00015 0.00000 0.00591
Os8 -0.00005 0.00000 -0.00259
Os9 -0.00009 0.00000 0.00025
Os10 -0.00929 0.00000 -0.28852

Os10 moved by -0.00116 0.00000 -0.01496
Pd1 0.00000 0.00000 -0.00067
Pd2 0.00000 0.00000 -0.00290
Pd3 -0.00001 0.00000 0.00119
Pd4 0.00000 0.00000 0.00015
Pd5 -0.00003 0.00000 -0.00339
Pd6 -0.00243 0.00000 -0.08409
Os1 -0.00015 0.00000 0.00784
Os2 -0.00657 0.00000 -0.16615
Os3 0.00003 0.00000 -0.01443
Os4 0.00014 0.00000 -0.02086
Os5 -0.00003 0.00000 -0.00017
Os6 -0.00002 0.00000 0.00224
Os7 -0.00013 0.00000 -0.00090
Os8 0.00005 0.00000 -0.00116
Os9 0.00007 0.00000 -0.00101
Os10 0.00908 0.00000 0.28430
```

### The modes' shifts

Each relaxed mode's eigenvector was applied to the two cells' dynamical matrices, which gives its frequency in each to first order and keeps the modes paired. The bulk modulus from the two cells is 7.4777/0.02400 = 311.6 GPa. For the highest mode the slope is (238.15 − 227.46)/7.4777 = 1.43 cm⁻¹ per GPa, and its Grüneisen parameter, the modulus times the slope over the frequency, is 311.6 × 1.43/232.8 = 1.91. An error bar is half the difference between the slopes from squeezing and from stretching, so it holds both the noise and the curvature.

| cm⁻¹ | Symmetry | Squeezed | Stretched | Slope (cm⁻¹ per GPa) | Grüneisen parameter | Kinetic energy and motion |
| --- | --- | --- | --- | --- | --- | --- |
| 24.89 | E | 25.87 | 23.92 | 0.26 ± 0.01 | 3.28 | Pd 73%, Os 27% |
| 25.00 | E | 25.65 | 24.40 | 0.17 ± 0.01 | 2.08 | Os 60%, Pd 40% |
| 45.08 | E | 47.07 | 43.16 | 0.52 ± 0.01 | 3.61 | Pd 73%, Os 27% |
| 48.50 | E | 49.86 | 47.20 | 0.36 ± 0.01 | 2.29 | Os 56%, Pd 44% |
| 51.42 | A1 | 52.73 | 50.13 | 0.35 ± 0.01 | 2.10 | Os 78%, Pd 22% |
| 57.65 | A1 | 59.65 | 55.70 | 0.53 ± 0.02 | 2.85 | Pd 69%, Os 31% |
| 61.28 | E | 64.04 | 58.63 | 0.72 ± 0.01 | 3.68 | Pd 67%, Os 33% |
| 69.38 | E | 71.40 | 67.46 | 0.53 ± 0.01 | 2.36 | Pd 51%, Os 49% |
| 78.88 | E | 82.65 | 75.27 | 0.99 ± 0.01 | 3.90 | Pd 79%, Os 21% |
| 83.28 | E | 86.53 | 80.19 | 0.85 ± 0.01 | 3.17 | Pd 76%, Os 24% |
| 90.08 | E | 92.86 | 87.42 | 0.73 ± 0.01 | 2.51 | Pd 52%, Os 48% |
| 100.03 | A1 | 102.78 | 97.34 | 0.73 ± 0.02 | 2.27 | Os 76%, Pd 24% |
| 105.30 | E | 107.09 | 103.55 | 0.47 ± 0.02 | 1.40 | Os 85% |
| 109.74 | A1 | 113.47 | 106.08 | 0.99 ± 0.03 | 2.81 | Pd 67%, Os 33% |
| 122.51 | E | 124.27 | 120.77 | 0.47 ± 0.02 | 1.19 | Os 95% |
| 141.93 | E | 143.63 | 140.24 | 0.45 ± 0.02 | 1.00 | Os 99% |
| 143.51 | A1 | 147.46 | 139.65 | 1.04 ± 0.03 | 2.27 | Os 75%, Pd 25% |
| 152.12 | A1 | 157.30 | 147.05 | 1.37 ± 0.04 | 2.81 | Pd 61%, Os 39% |
| 157.67 | E | 159.49 | 155.85 | 0.49 ± 0.02 | 0.96 | Os 100% |
| 163.95 | E | 165.90 | 162.01 | 0.52 ± 0.02 | 0.99 | Os 100% |
| 166.66 | E | 168.84 | 164.48 | 0.58 ± 0.02 | 1.09 | Os 100% |
| 173.39 | A1 | 178.46 | 168.43 | 1.34 ± 0.04 | 2.41 | Os 72%, Pd 28% |
| 178.47 | A1 | 182.67 | 174.33 | 1.12 ± 0.03 | 1.95 | Os 88% |
| 189.85 | A1 | 194.31 | 185.43 | 1.19 ± 0.04 | 1.95 | Os 95% |
| 192.76 | A1 | 200.03 | 185.63 | 1.93 ± 0.05 | 3.11 | Pd 65%, Os 35% |
| 208.97 | A1 | 217.79 | 200.35 | 2.33 ± 0.06 | 3.48 | Pd 75%, Os 25% |
| 212.90 | A1 | 218.65 | 207.25 | 1.52 ± 0.04 | 2.23 | Os 79%, Pd 21% |
| 220.37 | A1 | 230.46 | 210.50 | 2.67 ± 0.06 | 3.77 | Pd 80%, Os 20% |
| 228.76 | A1 | 233.92 | 223.68 | 1.37 ± 0.04 | 1.87 | Os 90% |
| 232.77 | A1 | 238.15 | 227.46 | 1.43 ± 0.04 | 1.91 | Os 88% |

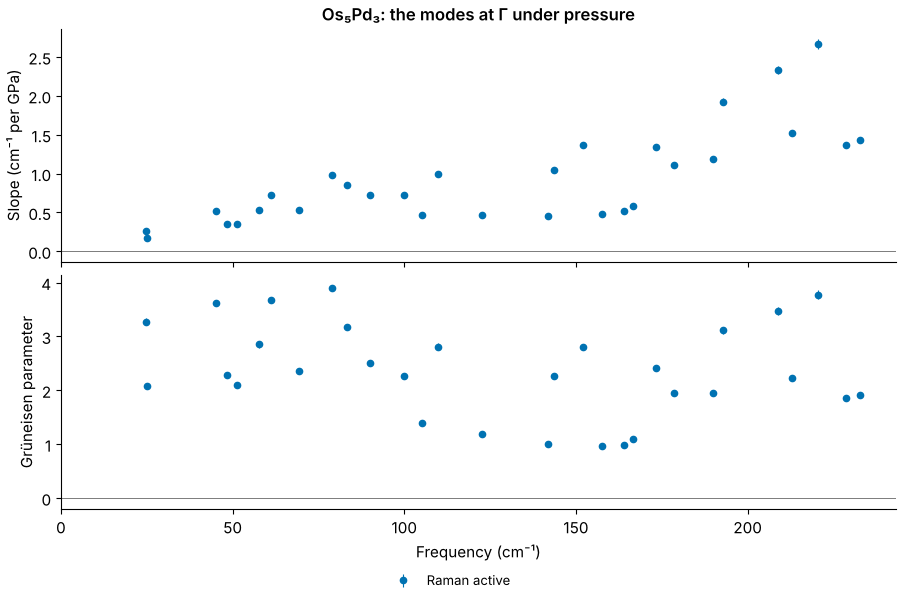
The slope with pressure (top) and the Grüneisen parameter (bottom) of each mode at Γ of polymorph S4 of Os5Pd3. An error bar is half the difference between the slopes from squeezing and from stretching.

The error bars are numerical, and rounded up. They leave out the functional's own error, which is usually the larger, and all effects of temperature.


```
Our DFT code, r²SCAN+rVV10, the stress and forces of a strained cell: 16 atoms (P3m1 at rest), 16×16×1 k-points, 500 eV, 7 s (median of 12 runs) on one NVIDIA H100 GPU
Our DFT code, r²SCAN+rVV10, the forces in the squeezed cell: 16 atoms (P3m1 at rest), 15×15×1 k-points, 500 eV, 4 s (median of 33 runs) on one NVIDIA H100 GPU
Our DFT code, r²SCAN+rVV10, the forces in the stretched cell: 16 atoms (P3m1 at rest), 15×15×1 k-points, 500 eV, 4 s (median of 33 runs) on one NVIDIA H100 GPU
```

## Thermal expansion and heat capacity of polymorph S4

The phonons here are calculated in the learned interatomic potential that was used for the structure search.

A harmonic crystal doesn't expand. A real one does because its frequencies change with strain, so that straining it can lower the phonons' free energy at the cost of some elastic energy. Two routes are taken. The first expands to first order about the static structure, which gives every direction. The second finds the least of the free energy over several volumes, which also gives the bulk modulus against temperature, but it keeps the static shape of the cell at each volume. Neither includes the change of frequency that the phonons' own amplitudes bring.

### Polymorph S4

The structure (P3m1, 16 atoms) was taken from DFT and relaxed again in the learned potential, since phonons need a structure at rest in the forces that are used. Its volume went from 14.248 to 14.239 Å³ per atom, a change of −0.1%, and the furthest that an atom moved within the cell was 0.036 Å. The conventional cell is then a = 2.734, b = 2.734 and c = 35.198 Å, with α = 90.0°, β = 90.0° and γ = 120.0°.

The force constants come from moving each of the 16 atoms of the primitive cell by ±0.02 Å along three axes, in a supercell of 3168 atoms whose shortest repeat is 37.0 Å. On a mesh of 24×24×2 wave vectors, which avoids Γ, the frequencies reach 7.21 THz and average 4.84 THz. The lowest is 0.32 THz, so none is imaginary.

The mesh's modes are spread as follows, per atom of the crystal. Each mode is divided among the elements by their shares of its kinetic energy.

| Frequency (THz) | All | Pd | Os |
| --- | --- | --- | --- |
| 0.24 to 0.48 | 0.0007 | 0.0002 | 0.0005 |
| 0.48 to 0.72 | 0.0011 | 0.0003 | 0.0007 |
| 0.72 to 0.96 | 0.0034 | 0.0017 | 0.0017 |
| 0.96 to 1.20 | 0.0043 | 0.0023 | 0.0021 |
| 1.20 to 1.44 | 0.0079 | 0.0046 | 0.0033 |
| 1.44 to 1.68 | 0.0109 | 0.0065 | 0.0044 |
| 1.68 to 1.92 | 0.0171 | 0.0105 | 0.0066 |
| 1.92 to 2.16 | 0.0231 | 0.0152 | 0.0079 |
| 2.16 to 2.40 | 0.0285 | 0.0176 | 0.0109 |
| 2.40 to 2.64 | 0.0343 | 0.0214 | 0.0128 |
| 2.64 to 2.89 | 0.0515 | 0.0327 | 0.0188 |
| 2.89 to 3.13 | 0.0658 | 0.0416 | 0.0242 |
| 3.13 to 3.37 | 0.0977 | 0.0526 | 0.0450 |
| 3.37 to 3.61 | 0.1543 | 0.0767 | 0.0776 |
| 3.61 to 3.85 | 0.1715 | 0.0756 | 0.0960 |
| 3.85 to 4.09 | 0.1951 | 0.0717 | 0.1234 |
| 4.09 to 4.33 | 0.1988 | 0.0695 | 0.1293 |
| 4.33 to 4.57 | 0.1838 | 0.0638 | 0.1200 |
| 4.57 to 4.81 | 0.1885 | 0.0586 | 0.1298 |
| 4.81 to 5.05 | 0.1832 | 0.0526 | 0.1306 |
| 5.05 to 5.29 | 0.1737 | 0.0443 | 0.1294 |
| 5.29 to 5.53 | 0.2086 | 0.0578 | 0.1508 |
| 5.53 to 5.77 | 0.1772 | 0.0384 | 0.1388 |
| 5.77 to 6.01 | 0.1641 | 0.0481 | 0.1160 |
| 6.01 to 6.25 | 0.1799 | 0.0824 | 0.0975 |
| 6.25 to 6.49 | 0.2317 | 0.0778 | 0.1539 |
| 6.49 to 6.73 | 0.1912 | 0.0583 | 0.1329 |
| 6.73 to 6.97 | 0.0386 | 0.0290 | 0.0096 |
| 6.97 to 7.21 | 0.0137 | 0.0132 | 0.0005 |

#### Heat capacity and entropy

With x = hν/kT, a mode adds k·x²eˣ/(eˣ − 1)² to the heat capacity, k[x/(eˣ − 1) − ln(1 − e⁻ˣ)] to the entropy, and hν/2 + kT ln(1 − e⁻ˣ) to the free energy. These are averaged over the mesh, and given per atom. The mean square frequency is 24.92 THz², which corresponds to a Debye temperature of (h/k)·√(5⟨ν²⟩/3) = 309 K.

| T (K) | Free energy (meV) | Energy (meV) | Entropy (k) | Cv (k) | Cv (J/(g K)) |
| --- | --- | --- | --- | --- | --- |
| 0 | 30.01 | 30.01 | 0.0000 | 0.0000 | 0.0000 |
| 30 | 29.98 | 30.12 | 0.0535 | 0.1867 | 0.0098 |
| 40 | 29.90 | 30.38 | 0.1397 | 0.4391 | 0.0230 |
| 50 | 29.73 | 30.89 | 0.2701 | 0.7458 | 0.0390 |
| 75 | 28.69 | 33.30 | 0.7137 | 1.4580 | 0.0763 |
| 100 | 26.62 | 37.00 | 1.2050 | 1.9448 | 0.1018 |
| 125 | 23.51 | 41.55 | 1.6746 | 2.2519 | 0.1179 |
| 150 | 19.43 | 46.63 | 2.1039 | 2.4488 | 0.1282 |
| 200 | 8.73 | 57.72 | 2.8426 | 2.6702 | 0.1398 |
| 250 | −4.87 | 69.49 | 3.4517 | 2.7826 | 0.1457 |
| 300 | −20.88 | 81.63 | 3.9652 | 2.8465 | 0.1490 |
| 350 | −38.94 | 93.98 | 4.4072 | 2.8861 | 0.1511 |
| 400 | −58.78 | 106.48 | 4.7944 | 2.9122 | 0.1525 |
| 450 | −80.20 | 119.07 | 5.1385 | 2.9303 | 0.1534 |
| 500 | −103.01 | 131.72 | 5.4480 | 2.9434 | 0.1541 |
| 600 | −152.35 | 157.17 | 5.9863 | 2.9605 | 0.1550 |
| 700 | −205.95 | 182.73 | 6.4435 | 2.9709 | 0.1556 |
| 800 | −263.23 | 208.36 | 6.8407 | 2.9777 | 0.1559 |
| 900 | −323.72 | 234.04 | 7.1917 | 2.9824 | 0.1561 |
| 1000 | −387.07 | 259.76 | 7.5061 | 2.9857 | 0.1563 |

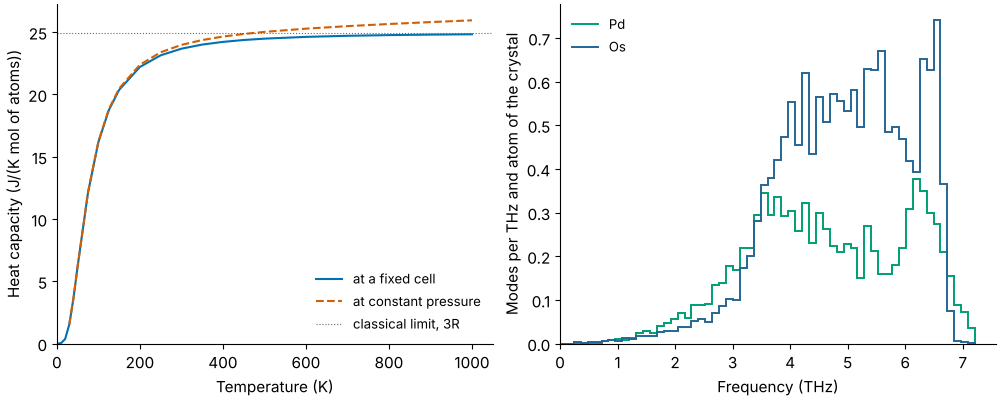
The lattice's heat capacity in S4 (left), and the density of the phonons from which it comes, divided among the elements by their shares of each mode's kinetic energy (right).

#### Stiffness

The cell was strained by ±0.6% in each of the six Voigt directions, with shears as engineering strains, and its atoms were relaxed each time. x, y and z are the Cartesian axes in which the conventional cell's unit vectors are a = (1.000, 0.000, 0.000), b = (−0.500, 0.866, 0.000), c = (0.000, 0.000, 1.000). Stresses are in GPa, and positive in tension.

| Strain | xx | yy | zz | yz | xz | xy | Energy (meV/atom) | Largest shift (Å) |
| --- | --- | --- | --- | --- | --- | --- | --- | --- |
| +xx | 3.329 | 1.188 | 0.939 | 0.017 | 0.000 | 0.000 | 0.897 | 0.013 |
| −xx | −3.548 | −1.227 | −0.962 | −0.018 | 0.000 | 0.000 | 0.936 | 0.013 |
| +yy | 1.171 | 3.346 | 0.939 | −0.017 | 0.000 | 0.000 | 0.900 | 0.013 |
| −yy | −1.244 | −3.530 | −0.962 | 0.018 | 0.000 | 0.000 | 0.933 | 0.013 |
| +zz | 0.919 | 0.919 | 2.988 | 0.000 | 0.000 | 0.000 | 0.806 | 0.024 |
| −zz | −0.983 | −0.983 | −3.187 | 0.000 | 0.000 | 0.000 | 0.841 | 0.023 |
| +yz | 0.010 | −0.018 | −0.026 | 0.569 | 0.000 | 0.000 | 0.152 | 0.039 |
| −yz | −0.025 | 0.017 | −0.026 | −0.563 | 0.000 | 0.000 | 0.151 | 0.040 |
| +xz | −0.001 | −0.007 | −0.026 | −0.003 | 0.566 | 0.017 | 0.151 | 0.039 |
| −xz | −0.001 | −0.007 | −0.026 | −0.003 | −0.566 | −0.017 | 0.151 | 0.039 |
| +xy | −0.008 | −0.026 | 0.002 | 0.000 | 0.017 | 1.115 | 0.297 | 0.013 |
| −xy | −0.008 | −0.025 | 0.002 | 0.000 | −0.017 | −1.115 | 0.297 | 0.013 |

Each column of the stiffness is the difference between two such stresses over 0.012. So C₁₁ = (3.329 − (−3.548))/0.012 = 573.1 GPa. Making the matrix symmetric and giving it the relaxed structure's symmetry changes no entry by more than 0.2 GPa.

| C (GPa) | xx | yy | zz | yz | xz | xy |
| --- | --- | --- | --- | --- | --- | --- |
| xx | 573.0 | 201.3 | 158.5 | 2.9 | 0.0 | 0.0 |
| yy | 201.3 | 573.0 | 158.5 | −2.9 | 0.0 | 0.0 |
| zz | 158.5 | 158.5 | 514.6 | 0.0 | 0.0 | 0.0 |
| yz | 2.9 | −2.9 | 0.0 | 94.4 | 0.0 | 0.0 |
| xz | 0.0 | 0.0 | 0.0 | 0.0 | 94.4 | 2.9 |
| xy | 0.0 | 0.0 | 0.0 | 0.0 | 2.9 | 185.8 |

Its least eigenvalue is 94.3 GPa, so it resists every strain. Its inverse is the compliance S, and one over the sum of S's upper left nine entries is the static bulk modulus under even pressure, 297.7 GPa.

#### Grüneisen parameters

The force constants were calculated again in each of the twelve strained cells. A mode with eigenvector e and angular frequency ω then has γᵢ = −⟨e|∂D/∂εᵢ|e⟩/(2ω²) = −∂ln ω/∂εᵢ, where D is the dynamical matrix, and its volume parameter is the mean of γ along x, y and z. The optical modes at Γ are these. Each tensor is given the relaxed structure's symmetry, since a supercell can have less. Modes within 0.005 THz share their mean.

| Mode | THz | Mostly | γ xx | γ yy | γ zz | γ volume |
| --- | --- | --- | --- | --- | --- | --- |
| 4 | 0.75 | Os 69% | 0.73 | 0.73 | 3.55 | 1.67 |
| 5 | 0.76 | Os 69% | 0.73 | 0.73 | 3.55 | 1.67 |
| 6 | 0.77 | Pd 76% | 1.13 | 1.13 | 6.41 | 2.89 |
| 7 | 0.77 | Pd 76% | 1.13 | 1.13 | 6.41 | 2.89 |
| 8 | 1.42 | Pd 75% | 0.95 | 0.95 | 6.68 | 2.86 |
| 9 | 1.43 | Pd 75% | 0.95 | 0.95 | 6.68 | 2.86 |
| 10 | 1.47 | Os 65% | 0.83 | 0.83 | 3.76 | 1.81 |
| 11 | 1.47 | Os 65% | 0.83 | 0.83 | 3.76 | 1.81 |
| 12 | 1.51 | Os 79% | 1.12 | 1.12 | 4.05 | 2.10 |
| 13 | 1.71 | Pd 67% | 1.23 | 1.23 | 4.91 | 2.46 |
| 14 | 1.96 | Pd 71% | 0.93 | 0.93 | 6.94 | 2.93 |
| 15 | 1.96 | Pd 71% | 0.93 | 0.93 | 6.94 | 2.93 |
| 16 | 2.16 | Os 55% | 0.88 | 0.88 | 4.05 | 1.93 |
| 17 | 2.16 | Os 55% | 0.88 | 0.88 | 4.05 | 1.93 |
| 18 | 2.51 | Pd 76% | 1.08 | 1.08 | 6.65 | 2.94 |
| 19 | 2.52 | Pd 76% | 1.08 | 1.08 | 6.65 | 2.94 |
| 20 | 2.62 | Pd 68% | 0.98 | 0.98 | 5.60 | 2.52 |
| 21 | 2.62 | Pd 68% | 0.98 | 0.98 | 5.60 | 2.52 |
| 22 | 2.81 | Pd 71% | 1.20 | 1.20 | 5.79 | 2.73 |
| 23 | 2.81 | Pd 71% | 1.20 | 1.20 | 5.79 | 2.73 |
| 24 | 2.94 | Os 76% | 1.13 | 1.13 | 4.17 | 2.14 |
| 25 | 3.15 | Os 81% | 0.86 | 0.86 | 2.73 | 1.48 |
| 26 | 3.15 | Os 81% | 0.86 | 0.86 | 2.73 | 1.48 |
| 27 | 3.26 | Pd 63% | 1.31 | 1.31 | 4.78 | 2.47 |
| 28 | 3.64 | Os 95% | 0.77 | 0.77 | 2.05 | 1.20 |
| 29 | 3.64 | Os 95% | 0.77 | 0.77 | 2.05 | 1.20 |
| 30 | 4.19 | Os 99% | 0.66 | 0.66 | 1.78 | 1.04 |
| 31 | 4.19 | Os 99% | 0.66 | 0.66 | 1.78 | 1.04 |
| 32 | 4.22 | Os 73% | 1.16 | 1.16 | 4.14 | 2.15 |
| 33 | 4.52 | Pd 52% | 1.21 | 1.21 | 4.40 | 2.28 |
| 34 | 4.62 | Os 99% | 0.72 | 0.72 | 1.69 | 1.04 |
| 35 | 4.62 | Os 99% | 0.72 | 0.72 | 1.69 | 1.04 |
| 36 | 4.80 | Os 100% | 0.71 | 0.71 | 1.80 | 1.07 |
| 37 | 4.81 | Os 100% | 0.71 | 0.71 | 1.80 | 1.07 |
| 38 | 4.96 | Os 100% | 0.67 | 0.67 | 1.85 | 1.06 |
| 39 | 4.96 | Os 100% | 0.67 | 0.67 | 1.85 | 1.06 |
| 40 | 5.17 | Os 64% | 1.23 | 1.23 | 4.45 | 2.31 |
| 41 | 5.31 | Os 87% | 0.83 | 0.83 | 3.59 | 1.75 |
| 42 | 5.70 | Os 94% | 0.73 | 0.73 | 3.75 | 1.73 |
| 43 | 5.81 | Pd 58% | 1.37 | 1.37 | 5.13 | 2.62 |
| 44 | 6.29 | Os 66% | 1.18 | 1.18 | 4.53 | 2.29 |
| 45 | 6.32 | Os 55% | 1.27 | 1.27 | 4.80 | 2.45 |
| 46 | 6.67 | Os 72% | 1.15 | 1.15 | 4.33 | 2.21 |
| 47 | 6.72 | Pd 56% | 1.52 | 1.52 | 5.15 | 2.73 |
| 48 | 6.87 | Os 55% | 1.32 | 1.32 | 4.76 | 2.46 |

Over the whole mesh, with the branches numbered by frequency at each wave vector:

| Branch | Range (THz) | Mean γ | Its standard deviation | Heat capacity at 300 K (k) | Mostly |
| --- | --- | --- | --- | --- | --- |
| 1 | 0.32 to 3.78 | 2.74 | 0.47 | 0.983 | Pd 86% |
| 2 | 0.34 to 3.84 | 2.47 | 0.36 | 0.980 | Pd 82% |
| 3 | 0.54 to 4.03 | 2.33 | 0.39 | 0.979 | Pd 58% |
| 4 | 0.65 to 4.12 | 2.23 | 0.34 | 0.978 | Pd 55% |
| 5 | 0.74 to 4.21 | 2.26 | 0.31 | 0.976 | Os 57% |
| 6 | 0.94 to 4.29 | 2.08 | 0.23 | 0.975 | Os 66% |
| 7 | 0.99 to 4.37 | 2.15 | 0.24 | 0.974 | Os 64% |
| 8 | 1.25 to 4.40 | 2.10 | 0.21 | 0.973 | Os 64% |
| 9 | 1.33 to 4.52 | 2.14 | 0.20 | 0.972 | Os 63% |
| 10 | 1.38 to 4.62 | 2.06 | 0.20 | 0.971 | Os 68% |
| 11 | 1.61 to 4.66 | 2.11 | 0.22 | 0.970 | Os 65% |
| 12 | 1.63 to 4.76 | 2.16 | 0.27 | 0.968 | Os 59% |
| 13 | 1.91 to 4.79 | 2.10 | 0.24 | 0.967 | Os 62% |
| 14 | 1.93 to 4.84 | 2.17 | 0.24 | 0.966 | Os 57% |
| 15 | 2.02 to 4.88 | 2.17 | 0.19 | 0.965 | Os 57% |
| 16 | 2.23 to 4.95 | 2.16 | 0.19 | 0.964 | Os 61% |
| 17 | 2.24 to 5.02 | 2.14 | 0.22 | 0.963 | Os 61% |
| 18 | 2.48 to 5.13 | 2.19 | 0.27 | 0.961 | Os 59% |
| 19 | 2.50 to 5.15 | 2.27 | 0.23 | 0.960 | Os 54% |
| 20 | 2.67 to 5.17 | 2.13 | 0.28 | 0.958 | Os 64% |
| 21 | 2.68 to 5.28 | 2.16 | 0.27 | 0.957 | Os 61% |
| 22 | 2.76 to 5.35 | 2.22 | 0.27 | 0.955 | Os 60% |
| 23 | 2.81 to 5.37 | 2.15 | 0.30 | 0.954 | Os 66% |
| 24 | 2.83 to 5.50 | 2.16 | 0.27 | 0.952 | Os 69% |
| 25 | 3.16 to 5.53 | 2.22 | 0.36 | 0.951 | Os 64% |
| 26 | 3.17 to 5.56 | 2.10 | 0.31 | 0.949 | Os 72% |
| 27 | 3.47 to 5.58 | 2.05 | 0.33 | 0.947 | Os 72% |
| 28 | 3.65 to 5.70 | 2.03 | 0.42 | 0.946 | Os 72% |
| 29 | 3.66 to 5.76 | 2.04 | 0.37 | 0.944 | Os 73% |
| 30 | 4.07 to 5.82 | 2.00 | 0.36 | 0.942 | Os 75% |
| 31 | 4.20 to 5.83 | 1.95 | 0.43 | 0.941 | Os 75% |
| 32 | 4.20 to 5.87 | 1.90 | 0.27 | 0.939 | Os 81% |
| 33 | 4.63 to 5.91 | 1.81 | 0.28 | 0.937 | Os 84% |
| 34 | 4.63 to 5.94 | 1.85 | 0.37 | 0.935 | Os 81% |
| 35 | 4.68 to 6.01 | 2.03 | 0.35 | 0.933 | Os 73% |
| 36 | 4.81 to 6.09 | 2.06 | 0.42 | 0.931 | Os 71% |
| 37 | 4.82 to 6.18 | 2.02 | 0.47 | 0.930 | Os 71% |
| 38 | 4.96 to 6.29 | 2.08 | 0.42 | 0.927 | Os 68% |
| 39 | 4.97 to 6.35 | 2.19 | 0.43 | 0.926 | Os 62% |
| 40 | 5.08 to 6.42 | 2.31 | 0.36 | 0.924 | Os 56% |
| 41 | 5.38 to 6.50 | 2.33 | 0.38 | 0.922 | Os 56% |
| 42 | 5.66 to 6.55 | 2.40 | 0.42 | 0.920 | Os 53% |
| 43 | 5.87 to 6.61 | 2.16 | 0.30 | 0.918 | Os 68% |
| 44 | 6.19 to 6.65 | 2.08 | 0.24 | 0.916 | Os 72% |
| 45 | 6.35 to 6.77 | 2.10 | 0.34 | 0.914 | Os 69% |
| 46 | 6.37 to 6.88 | 2.12 | 0.44 | 0.913 | Os 67% |
| 47 | 6.41 to 7.08 | 2.16 | 0.38 | 0.910 | Os 57% |
| 48 | 6.54 to 7.21 | 2.14 | 0.31 | 0.908 | Os 52% |

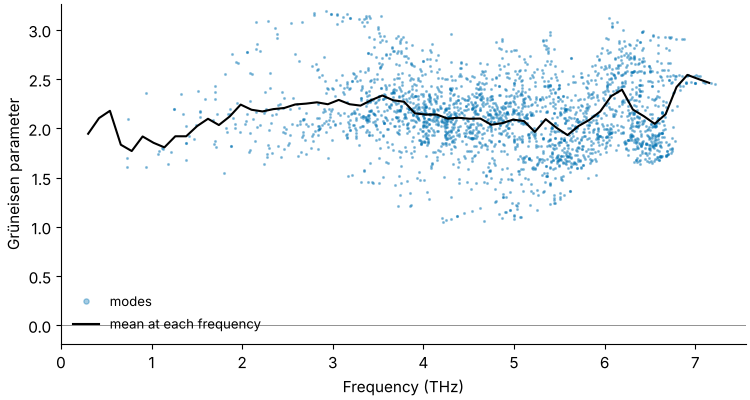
The volume Grüneisen parameters of 2,500 modes of S4 picked at random from the mesh, of which 1 lie outside the plot. A positive one softens as the crystal swells. Modes with a negative one hold 0.0% of the heat capacity at 300 K.

#### Expansion to first order

Warming at a fixed cell builds up a thermal pressure, positive in compression, whose slope with temperature is Σ c·γᵢ/V over the modes, where c is a mode's heat capacity. Letting the cell yield turns that into α = S·Σ c·γ/V. At 300 K, Cv = 2.8465 k per atom and V = 14.239 Å³ per atom, so Cv/V = 2.7601 MPa/K.

| Direction | γ, weighted by heat capacity | Thermal pressure's slope (MPa/K) | α (10⁻⁶/K) |
| --- | --- | --- | --- |
| xx | 2.109 | 5.820 | 5.81 |
| yy | 2.109 | 5.820 | 5.81 |
| zz | 2.219 | 6.123 | 8.32 |
| yz | 0.000 | 0.000 | 0.00 |
| xz | 0.000 | 0.000 | 0.00 |
| xy | 0.000 | 0.000 | 0.00 |

The first three add up to a volume coefficient of 19.9×10⁻⁶/K, and the shears are engineering strains. The tensor's principal values are 5.8, 5.8, 8.3×10⁻⁶/K. Zero-point motion alone swells the static cell by 0.24% in volume. The heat capacity at constant pressure adds T·V·α·C·α, which is 0.0367 k per atom at 300 K.

| T (K) | γ = αBV/Cv | α along a (10⁻⁶/K) | along b | along c | α volume | Volume over the static one (%) | Cp (J/(K mol of atoms)) |
| --- | --- | --- | --- | --- | --- | --- | --- |
| 30 | 2.174 | 0.39 | 0.39 | 0.54 | 1.32 | 0.245 | 1.553 |
| 40 | 2.169 | 0.94 | 0.94 | 1.23 | 3.10 | 0.247 | 3.652 |
| 50 | 2.163 | 1.59 | 1.59 | 2.08 | 5.25 | 0.251 | 6.205 |
| 75 | 2.155 | 3.05 | 3.05 | 4.13 | 10.23 | 0.271 | 12.142 |
| 100 | 2.153 | 4.03 | 4.03 | 5.57 | 13.64 | 0.301 | 16.218 |
| 125 | 2.152 | 4.64 | 4.64 | 6.50 | 15.78 | 0.338 | 18.803 |
| 150 | 2.152 | 5.03 | 5.03 | 7.10 | 17.16 | 0.379 | 20.473 |
| 200 | 2.152 | 5.47 | 5.47 | 7.78 | 18.71 | 0.469 | 22.380 |
| 250 | 2.152 | 5.69 | 5.69 | 8.12 | 19.50 | 0.565 | 23.379 |
| 300 | 2.152 | 5.81 | 5.81 | 8.32 | 19.95 | 0.664 | 23.972 |
| 350 | 2.152 | 5.89 | 5.89 | 8.44 | 20.22 | 0.764 | 24.362 |
| 400 | 2.152 | 5.94 | 5.94 | 8.52 | 20.41 | 0.866 | 24.639 |
| 450 | 2.152 | 5.98 | 5.98 | 8.58 | 20.53 | 0.968 | 24.849 |
| 500 | 2.152 | 6.00 | 6.00 | 8.62 | 20.63 | 1.071 | 25.016 |
| 600 | 2.152 | 6.04 | 6.04 | 8.67 | 20.75 | 1.278 | 25.275 |
| 700 | 2.152 | 6.06 | 6.06 | 8.70 | 20.82 | 1.486 | 25.477 |
| 800 | 2.152 | 6.07 | 6.07 | 8.72 | 20.87 | 1.694 | 25.648 |
| 900 | 2.152 | 6.08 | 6.08 | 8.74 | 20.90 | 1.903 | 25.802 |
| 1000 | 2.152 | 6.09 | 6.09 | 8.75 | 20.92 | 2.112 | 25.944 |

Under 30 K the mesh is too coarse for the few modes that count.

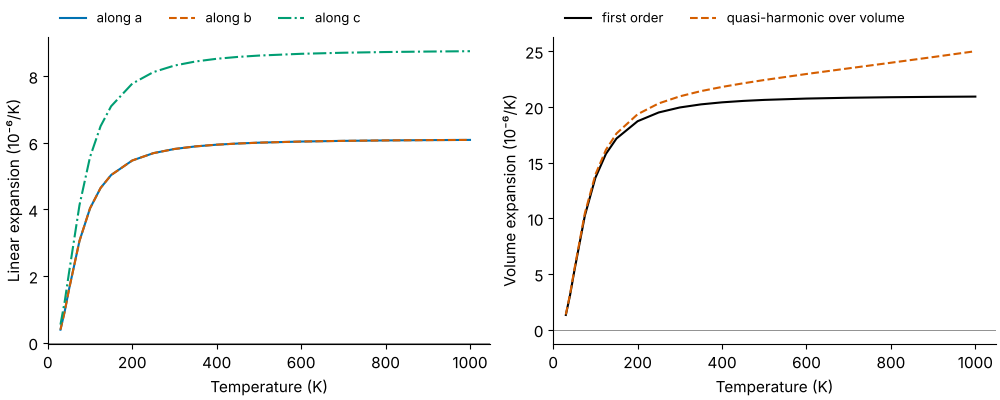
The coefficients of thermal expansion of S4, along the conventional cell's axes to first order (left) and of its volume (right). The quasi-harmonic curve ends where its least free energy leaves the volumes in the fit, or at 1,000 K.

#### The quasi-harmonic approximation over volume

At each of these volumes the cell's shape and the atoms were relaxed in the static potential, and the phonons were calculated again. Energies are in meV per atom, the static one being measured from the static minimum.

| Change (%) | Volume (Å³/atom) | Static energy | Static pressure (GPa) | Lowest mode (THz) | Mean (THz) | Phonons' free energy at 0 K | 300 K | 600 K | 900 K | In the fit |
| --- | --- | --- | --- | --- | --- | --- | --- | --- | --- | --- |
| −3.5 | 13.740 | 17.55 | 11.737 | 0.34 | 5.214 | 32.34 | −14.78 | −140.63 | −306.28 | yes |
| −2.0 | 13.954 | 5.54 | 6.374 | 0.33 | 5.050 | 31.33 | −17.38 | −145.62 | −313.70 | yes |
| −1.0 | 14.096 | 1.35 | 3.080 | 0.33 | 4.943 | 30.66 | −19.13 | −148.97 | −318.69 | yes |
| 0.0 | 14.239 | 0.00 | 0.000 | 0.32 | 4.838 | 30.01 | −20.88 | −152.35 | −323.72 | yes |
| 1.0 | 14.381 | 1.29 | −2.876 | 0.31 | 4.735 | 29.37 | −22.64 | −155.73 | −328.76 | yes |
| 2.0 | 14.523 | 5.06 | −5.560 | 0.31 | 4.634 | 28.75 | −24.40 | −159.13 | −333.83 | yes |
| 3.5 | 14.737 | 14.97 | −9.242 | 0.30 | 4.487 | 27.84 | −27.05 | −164.26 | −341.47 | yes |
| 5.0 | 14.951 | 29.52 | −12.539 | 0.29 | 4.345 | 26.95 | −29.72 | −169.43 | −349.18 | yes |
| 7.0 | 15.235 | 55.31 | −16.371 | 0.28 | 4.162 | 25.82 | −33.32 | −176.44 | −359.63 | yes |
| 9.5 | 15.591 | 96.22 | −20.295 | 0.26 | 3.947 | 24.48 | −37.94 | −185.46 | −373.10 | yes |

The static energy is fitted by a third-order Birch–Murnaghan curve, which gives the calculated pressures within 0.11 GPa, and the phonons' free energy by a parabola, which misses it at 300 K by at most 0.032 meV per atom. Their sum F is least at the equilibrium volume. There B = V·∂²F/∂V², α = (∂s/∂V)/B with s the entropy, and Cp = Cv + T·V·B·α².

| T (K) | Volume (Å³/atom) | B (GPa) | α volume (10⁻⁶/K) | The same to first order | Cp (J/(K mol of atoms)) |
| --- | --- | --- | --- | --- | --- |
| 0 | 14.2724 | 294.9 | 0.0 | 0.0 | 0.000 |
| 50 | 14.2733 | 294.6 | 5.4 | 5.3 | 6.276 |
| 75 | 14.2761 | 293.9 | 10.4 | 10.2 | 12.233 |
| 100 | 14.2807 | 293.0 | 13.9 | 13.6 | 16.303 |
| 125 | 14.2858 | 292.0 | 16.2 | 15.8 | 18.879 |
| 150 | 14.2918 | 291.0 | 17.6 | 17.2 | 20.541 |
| 200 | 14.3053 | 288.9 | 19.3 | 18.7 | 22.438 |
| 250 | 14.3196 | 286.8 | 20.3 | 19.5 | 23.432 |
| 300 | 14.3344 | 284.6 | 20.9 | 19.9 | 24.025 |
| 350 | 14.3497 | 282.4 | 21.4 | 20.2 | 24.418 |
| 400 | 14.3650 | 280.2 | 21.8 | 20.4 | 24.701 |
| 450 | 14.3807 | 278.0 | 22.1 | 20.5 | 24.918 |
| 500 | 14.3969 | 275.8 | 22.4 | 20.6 | 25.095 |
| 600 | 14.4297 | 271.3 | 23.0 | 20.7 | 25.378 |
| 700 | 14.4631 | 266.8 | 23.5 | 20.8 | 25.612 |
| 800 | 14.4973 | 262.2 | 24.0 | 20.9 | 25.823 |
| 900 | 14.5325 | 257.6 | 24.5 | 20.9 | 26.024 |
| 1000 | 14.5686 | 253.0 | 25.0 | 20.9 | 26.223 |

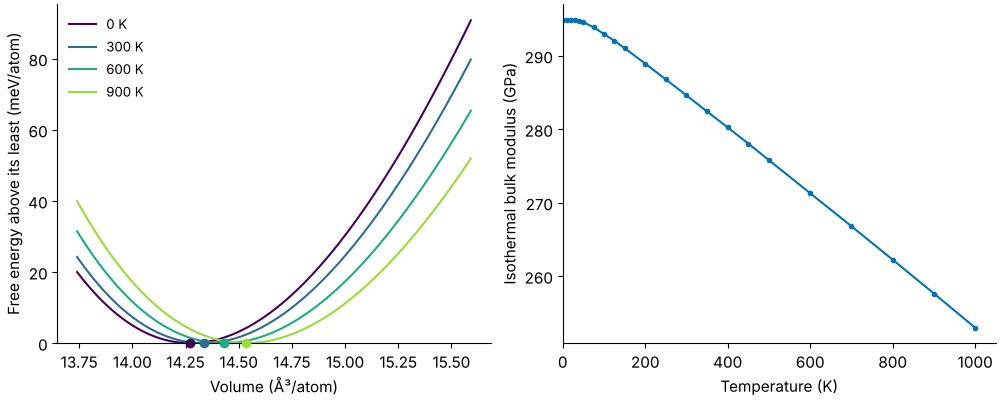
The fitted quasi-harmonic free energy of S4 against volume, each curve measured from its own lowest value, with a dot on each minimum that lies inside the range (left). The bulk modulus is the curvature at the minimum (right).

#### Error bars

The first-order calculation was repeated with a supercell of 1760 atoms, a mesh of 18×18×2 and strains of ±1.0%. Its lowest mode is 0.39 THz. At 300 K the two runs give the following.

| Run | α along a (10⁻⁶/K) | along b | along c | α volume | γ = αBV/Cv | Static B (GPa) | Cp (J/(K mol of atoms)) | Entropy (J/(K mol of atoms)) |
| --- | --- | --- | --- | --- | --- | --- | --- | --- |
| Main | 5.81 | 5.81 | 8.32 | 19.95 | 2.15 | 297.72 | 23.97 | 32.97 |
| Repeated | 5.81 | 5.81 | 8.31 | 19.92 | 2.15 | 297.88 | 23.97 | 32.97 |

The fit over volume was repeated without an outer volume.

| Fit | B (GPa) | α volume (10⁻⁶/K) |
| --- | --- | --- |
| All volumes | 284.61 | 20.95 |
| Without the smallest | 285.59 | 20.83 |
| Without the largest | 284.65 | 20.95 |

The potential was tested against r²SCAN+rVV10 in a cell of 16 atoms of S4, at rest and with every atom moved at random by about 0.06 Å along each axis, one way and then the opposite way. The part of the forces that changes sign is harmonic, and the part that keeps its sign is anharmonic.

| Part | DFT's rms force (eV/Å) | The potential's over DFT's, by least squares | Rms miss |
| --- | --- | --- | --- |
| Harmonic | 0.7395 | 0.98 | 3% |
| Anharmonic | 0.1286 | 0.93 | 12% |

Scaling each set of constants to match DFT gives a further row. The expansion goes as the cubic constants over the square of the harmonic ones, γ as their plain ratio, B as the harmonic ones, and the entropy as −1.5R times their logarithm.

| Value | Source | Arithmetic | Change |
| --- | --- | --- | --- |
| Volume expansion, first order (10⁻⁶/K) | supercell, mesh and strain | 19.92 − 19.95 | −0.03 |
| Volume expansion, first order (10⁻⁶/K) | the two theories | 20.95 − 19.95 | 1.00 |
| Volume expansion, first order (10⁻⁶/K) | the overall force ratio to DFT | 19.95 × (0.98²/0.93 − 1) | 0.65 |
| Volume expansion, quasi-harmonic over volume (10⁻⁶/K) | the two theories | 19.95 − 20.95 | −1.00 |
| Volume expansion, quasi-harmonic over volume (10⁻⁶/K) | the fit's range | 20.83 − 20.95 | −0.12 |
| Volume expansion, quasi-harmonic over volume (10⁻⁶/K) | the overall force ratio to DFT | 20.95 × (0.98²/0.93 − 1) | 0.68 |
| Grüneisen parameter, αBV/Cv | supercell, mesh and strain | 2.15 − 2.15 | 0.00 |
| Grüneisen parameter, αBV/Cv | the two theories | 1.00 × 0.1079, which is BV/Cv in 10⁶ K | 0.11 |
| Grüneisen parameter, αBV/Cv | the overall force ratio to DFT | 2.15 × (0.98/0.93 − 1) | 0.12 |
| Cp (J/(K mol of atoms)) | supercell, mesh and strain | 23.97 − 23.97 | 0.00 |
| Cp (J/(K mol of atoms)) | the expansion's bar | 2 × 1.19/19.95 × 0.31, which is Cp − Cv | 0.04 |
| Vibrational entropy (J/(K mol of atoms)) | supercell, mesh and strain | 32.97 − 32.97 | 0.00 |
| Vibrational entropy (J/(K mol of atoms)) | the overall force ratio to DFT | 1.5R × ln 0.98 | −0.25 |
| Static bulk modulus (GPa) | supercell, mesh and strain | 297.88 − 297.72 | 0.16 |
| Static bulk modulus (GPa) | the overall force ratio to DFT | 297.72 × (1/0.98 − 1) | 6.08 |
| Bulk modulus, quasi-harmonic over volume (GPa) | the fit's range | 285.59 − 284.61 | 0.98 |
| Bulk modulus, quasi-harmonic over volume (GPa) | the overall force ratio to DFT | 284.61 × (1/0.98 − 1) | 5.81 |

A value's bar is the root of the sum of the squares of its changes, and at least one in the last place that is printed.

### The polymorph's values

| At 300 K | Value | Error bar | The bar covers |
| --- | --- | --- | --- |
| Volume expansion, first order (10⁻⁶/K) | 19.9 | ±1.2 | supercell, mesh and strain; the two theories; the overall force ratio to DFT |
| Volume expansion, quasi-harmonic over volume (10⁻⁶/K) | 20.9 | ±1.2 | the two theories; the fit's range; the overall force ratio to DFT |
| Grüneisen parameter, αBV/Cv | 2.15 | ±0.16 | supercell, mesh and strain; the two theories; the overall force ratio to DFT |
| Cp (J/(K mol of atoms)) | 23.97 | ±0.04 | supercell, mesh and strain; the expansion's bar |
| Vibrational entropy (J/(K mol of atoms)) | 32.97 | ±0.25 | supercell, mesh and strain; the overall force ratio to DFT |
| Static bulk modulus (GPa) | 297.7 | ±6.1 | supercell, mesh and strain; the overall force ratio to DFT |
| Bulk modulus, quasi-harmonic over volume (GPa) | 284.6 | ±5.9 | the fit's range; the overall force ratio to DFT |
| Cp (J/(g K)) | 0.151 | ±0.001 | supercell, mesh and strain; the expansion's bar |
| Debye temperature of the hot limit, from the mean square frequency (K) | 309 | not calculated | nothing |

The linear expansion of S4 at 300 K, to first order and in 10⁻⁶/K, is:

| Run | Along a | Along b | Along c | Least principal value | Middle | Greatest |
| --- | --- | --- | --- | --- | --- | --- |
| Main | 5.8 | 5.8 | 8.3 | 5.8 | 5.8 | 8.3 |
| Repeated with other settings | 5.8 | 5.8 | 8.3 | 5.8 | 5.8 | 8.3 |

No bar covers anharmonicity beyond the quasi-harmonic level or the functional's error. The test against DFT enters only as overall ratios of the forces in a fixed cell, and strains nothing, so the potential's error can be far over these bars, most of all in the bulk modulus. Values above room temperature assume that the phase survives. The electrons' heat capacity is left out.

## Thermal conductivity of the lattice of polymorph S4

The phonons here are calculated in the learned interatomic potential that was used for the structure search.

Phonons carry heat in two ways. Each mode travels as a particle until it is scattered, which gives κ = Σ c·v·v·τ/V from its heat capacity c, group velocity v and lifetime τ. Where branches lie closer together than their widths, heat also passes between them like a wave. That second part, the coherence, comes from the terms of the Green–Kubo formula that join two different branches at one wave vector, each weighted by a Lorentzian of their difference in frequency with the sum of their widths. It is negligible in simple crystals, but its share grows with temperature, and it can dominate in large or soft cells. Both need the modes' widths, and so the cubic part of the energy.

### Polymorph S4

The structure (16 atoms in the primitive cell) is at rest in the potential, and its harmonic constants come from a supercell of 3168 atoms.

#### How anharmonic it is

Six supercells were drawn at each temperature from the harmonic phonons' own distribution of displacements, with zero-point motion and without modes under 0.3 THz. The measure is the rms of the force that the harmonic constants miss, over the rms of the whole force. The test's supercell is smaller than the phonons', and has harmonic constants of its own. Perturbation theory is taken here to be rough where that passes 0.4.

| T (K) | All atoms | Pd | Os |
| --- | --- | --- | --- |
| 100 | 0.088 | 0.111 | 0.080 |
| 300 | 0.138 | 0.177 | 0.122 |
| 600 | 0.200 | 0.263 | 0.174 |

#### Third-order force constants

Each atom of the primitive cell was moved by ±0.03 Å along each axis, together with each atom within 5.21 Å of it, in a supercell of 336 atoms. That took 26,928 supercells. From the force F on a third atom, Φ = −[F(+,+) − F(+,−) − F(−,+) + F(−,−)]/(4h²), where h is the step. The constants were kept for the 17,788 ordered sets of three atoms, the first in the primitive cell, that all lie within that range of one another. They should not depend on the order of the three, and averaging over the orders changed them by 0.88%. They should also sum to zero over any one atom, since moving the whole crystal costs nothing. The cut-off breaks that rule slightly, and restoring it changed them by 2.97%.

#### Widths

A mode decays into two others, or merges with one, at a rate given by the golden rule, and its width is that rate over 2π. The sum runs over a mesh of 768 wave vectors, of which 81 are distinct, with tetrahedra for the conservation of energy. Natural isotopes add a width that doesn't depend on temperature. Widths here are full widths in THz, and a lifetime is τ = 1/(2π × width). These are the optical modes at Γ. The rule fails for a mode that is wider than its frequency, and overstates the isotopes' width in a flat branch. Modes within 0.005 THz, as those are that symmetry makes equal, share their mean width.

| Mode | THz | Width at 100 K | 300 K | 600 K | From isotopes | Lifetime at 300 K (ps) |
| --- | --- | --- | --- | --- | --- | --- |
| 4 | 0.76 | 0.0009 | 0.0039 | 0.0080 | 0.0000 | 41.1 |
| 5 | 0.76 | 0.0009 | 0.0039 | 0.0080 | 0.0000 | 41.1 |
| 6 | 0.77 | 0.0015 | 0.0060 | 0.0123 | 0.0000 | 26.6 |
| 7 | 0.77 | 0.0015 | 0.0060 | 0.0123 | 0.0000 | 26.6 |
| 8 | 1.43 | 0.0039 | 0.0158 | 0.0327 | 0.0000 | 10.0 |
| 9 | 1.43 | 0.0039 | 0.0158 | 0.0327 | 0.0000 | 10.0 |
| 10 | 1.47 | 0.0026 | 0.0107 | 0.0221 | 0.0000 | 14.8 |
| 11 | 1.47 | 0.0026 | 0.0107 | 0.0221 | 0.0000 | 14.8 |
| 12 | 1.51 | 0.0014 | 0.0060 | 0.0126 | 0.0000 | 26.4 |
| 13 | 1.71 | 0.0017 | 0.0073 | 0.0152 | 0.0000 | 21.7 |
| 14 | 1.96 | 0.0067 | 0.0272 | 0.0561 | 0.0001 | 5.83 |
| 15 | 1.96 | 0.0067 | 0.0272 | 0.0561 | 0.0001 | 5.83 |
| 16 | 2.16 | 0.0042 | 0.0176 | 0.0363 | 0.0001 | 9.03 |
| 17 | 2.16 | 0.0042 | 0.0176 | 0.0363 | 0.0001 | 9.03 |
| 18 | 2.52 | 0.0070 | 0.0283 | 0.0584 | 0.0002 | 5.57 |
| 19 | 2.52 | 0.0070 | 0.0283 | 0.0584 | 0.0002 | 5.57 |
| 20 | 2.62 | 0.0062 | 0.0254 | 0.0525 | 0.0002 | 6.21 |
| 21 | 2.62 | 0.0062 | 0.0254 | 0.0525 | 0.0002 | 6.21 |
| 22 | 2.81 | 0.0066 | 0.0262 | 0.0539 | 0.0003 | 6.00 |
| 23 | 2.81 | 0.0066 | 0.0262 | 0.0539 | 0.0003 | 6.00 |
| 24 | 2.94 | 0.0045 | 0.0180 | 0.0371 | 0.0002 | 8.74 |
| 25 | 3.15 | 0.0034 | 0.0137 | 0.0282 | 0.0002 | 11.4 |
| 26 | 3.15 | 0.0034 | 0.0137 | 0.0282 | 0.0002 | 11.4 |
| 27 | 3.26 | 0.0054 | 0.0207 | 0.0426 | 0.0007 | 7.43 |
| 28 | 3.64 | 0.0019 | 0.0073 | 0.0149 | 0.0004 | 20.8 |
| 29 | 3.64 | 0.0019 | 0.0073 | 0.0149 | 0.0004 | 20.8 |
| 30 | 4.19 | 0.0013 | 0.0044 | 0.0089 | 0.0005 | 32.5 |
| 31 | 4.19 | 0.0013 | 0.0044 | 0.0089 | 0.0005 | 32.5 |
| 32 | 4.22 | 0.0020 | 0.0059 | 0.0118 | 0.0011 | 22.7 |
| 33 | 4.52 | 0.0029 | 0.0083 | 0.0165 | 0.0016 | 16.1 |
| 34 | 4.62 | 0.0012 | 0.0039 | 0.0079 | 0.0006 | 35.7 |
| 35 | 4.62 | 0.0012 | 0.0039 | 0.0079 | 0.0006 | 35.7 |
| 36 | 4.80 | 0.0011 | 0.0038 | 0.0076 | 0.0008 | 34.7 |
| 37 | 4.80 | 0.0011 | 0.0038 | 0.0076 | 0.0008 | 34.7 |
| 38 | 4.96 | 0.0008 | 0.0026 | 0.0053 | 0.0008 | 46.8 |
| 39 | 4.96 | 0.0008 | 0.0026 | 0.0053 | 0.0008 | 46.8 |
| 40 | 5.17 | 0.0063 | 0.0171 | 0.0339 | 0.0010 | 8.77 |
| 41 | 5.31 | 0.0033 | 0.0089 | 0.0176 | 0.0009 | 16.2 |
| 42 | 5.70 | 0.0041 | 0.0110 | 0.0218 | 0.0010 | 13.2 |
| 43 | 5.81 | 0.0097 | 0.0260 | 0.0513 | 0.0026 | 5.58 |
| 44 | 6.29 | 0.0113 | 0.0295 | 0.0581 | 0.0027 | 4.94 |
| 45 | 6.32 | 0.0109 | 0.0285 | 0.0562 | 0.0037 | 4.93 |
| 46 | 6.67 | 0.0118 | 0.0304 | 0.0599 | 0.0014 | 5.00 |
| 47 | 6.72 | 0.0194 | 0.0498 | 0.0980 | 0.0014 | 3.10 |
| 48 | 6.87 | 0.0185 | 0.0472 | 0.0929 | 0.0002 | 3.36 |

Over the whole mesh at 300 K, with the branches numbered by frequency and the means weighted by heat capacity:

| Branch | Mean THz | Heat capacity (kJ/(m³ K)) | Mean speed (km/s) | Mean width (THz) | Particle conductivity (mW/(m K)) |
| --- | --- | --- | --- | --- | --- |
| 1 | 2.78 | 59.5 | 1.273 | 0.0318 | 343.9 |
| 2 | 2.96 | 59.3 | 1.236 | 0.0300 | 344.5 |
| 3 | 3.10 | 59.2 | 1.201 | 0.0234 | 418.5 |
| 4 | 3.19 | 59.2 | 1.212 | 0.0206 | 360.8 |
| 5 | 3.31 | 59.1 | 1.136 | 0.0179 | 327.1 |
| 6 | 3.39 | 59.1 | 1.198 | 0.0155 | 378.2 |
| 7 | 3.48 | 59.0 | 1.190 | 0.0152 | 432.6 |
| 8 | 3.55 | 58.9 | 1.168 | 0.0157 | 394.2 |
| 9 | 3.62 | 58.9 | 1.175 | 0.0153 | 424.0 |
| 10 | 3.68 | 58.8 | 1.122 | 0.0137 | 426.0 |
| 11 | 3.75 | 58.8 | 1.129 | 0.0144 | 340.0 |
| 12 | 3.84 | 58.7 | 1.106 | 0.0146 | 355.0 |
| 13 | 3.91 | 58.6 | 1.064 | 0.0137 | 317.7 |
| 14 | 3.98 | 58.6 | 1.165 | 0.0139 | 372.2 |
| 15 | 4.05 | 58.5 | 0.952 | 0.0137 | 271.9 |
| 16 | 4.12 | 58.4 | 1.135 | 0.0129 | 456.2 |
| 17 | 4.20 | 58.3 | 1.076 | 0.0121 | 398.7 |
| 18 | 4.27 | 58.3 | 1.067 | 0.0123 | 386.7 |
| 19 | 4.36 | 58.2 | 1.047 | 0.0133 | 360.7 |
| 20 | 4.44 | 58.1 | 1.013 | 0.0110 | 504.8 |
| 21 | 4.51 | 58.0 | 1.086 | 0.0116 | 429.7 |
| 22 | 4.60 | 57.9 | 1.063 | 0.0114 | 464.4 |
| 23 | 4.68 | 57.8 | 0.981 | 0.0102 | 438.6 |
| 24 | 4.76 | 57.7 | 1.031 | 0.0107 | 491.0 |
| 25 | 4.86 | 57.6 | 1.002 | 0.0107 | 495.6 |
| 26 | 4.93 | 57.5 | 1.036 | 0.0101 | 548.7 |
| 27 | 5.03 | 57.4 | 1.091 | 0.0099 | 528.7 |
| 28 | 5.11 | 57.3 | 0.993 | 0.0123 | 425.1 |
| 29 | 5.19 | 57.2 | 0.917 | 0.0118 | 513.2 |
| 30 | 5.29 | 57.1 | 0.956 | 0.0103 | 534.5 |
| 31 | 5.36 | 57.0 | 0.795 | 0.0135 | 315.6 |
| 32 | 5.45 | 56.9 | 0.773 | 0.0118 | 273.3 |
| 33 | 5.53 | 56.8 | 0.740 | 0.0105 | 300.7 |
| 34 | 5.60 | 56.7 | 0.642 | 0.0146 | 203.8 |
| 35 | 5.69 | 56.6 | 0.706 | 0.0242 | 192.4 |
| 36 | 5.78 | 56.4 | 0.716 | 0.0300 | 143.9 |
| 37 | 5.87 | 56.3 | 0.681 | 0.0274 | 175.3 |
| 38 | 5.95 | 56.2 | 0.683 | 0.0425 | 138.0 |
| 39 | 6.03 | 56.1 | 0.712 | 0.0467 | 125.2 |
| 40 | 6.10 | 56.0 | 0.654 | 0.0529 | 92.7 |
| 41 | 6.19 | 55.9 | 0.647 | 0.0476 | 53.4 |
| 42 | 6.27 | 55.8 | 0.660 | 0.0556 | 46.7 |
| 43 | 6.34 | 55.7 | 0.494 | 0.0430 | 30.9 |
| 44 | 6.42 | 55.5 | 0.386 | 0.0357 | 19.3 |
| 45 | 6.51 | 55.4 | 0.425 | 0.0482 | 18.4 |
| 46 | 6.57 | 55.3 | 0.440 | 0.0460 | 21.3 |
| 47 | 6.67 | 55.2 | 0.555 | 0.0425 | 29.6 |
| 48 | 6.75 | 55.0 | 0.550 | 0.0495 | 20.8 |

The heat capacity comes to 2.76 MJ/(m³ K), and the last column to 14.7 W/(m K). The mean mode moves at 0.92 km/s and has a width of 0.022 THz, against a mean spacing between branches of 7.21/48 = 0.15 THz. Weighted by the particle conductivity, the median speed is 1.55 km/s, the median lifetime 15 ps and the median mean free path 25 nm.

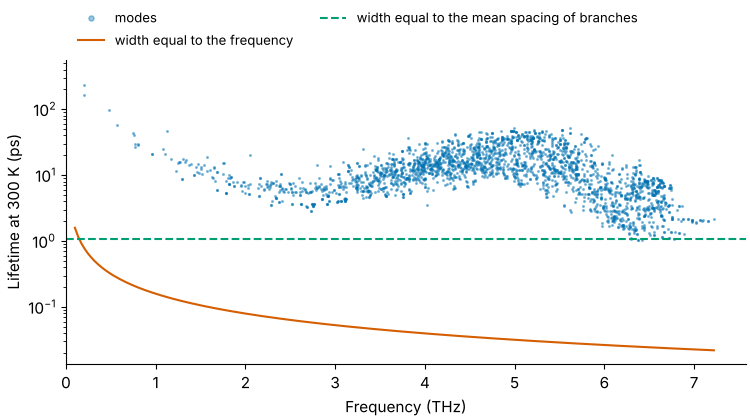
The lifetimes at 300 K of 2,500 modes of S4, picked at random from the mesh's distinct wave vectors. Modes below the dashed line overlap their neighbours, as do some above it where branches crowd. Below the solid line a mode would hardly oscillate, and none of those drawn lies there.

#### The conductivity

Conductivities are in W/(m K). x, y and z are the Cartesian axes in which the conventional cell's unit vectors are a = (1.000, 0.000, 0.000), b = (−0.500, 0.866, 0.000), c = (0.000, 0.000, 1.000).

| T (K) | xx | yy | zz | yz | xz | xy | Mean as particles | Mean between branches | Mean in total | Width ÷ frequency, capped at 100%, mean by heat capacity |
| --- | --- | --- | --- | --- | --- | --- | --- | --- | --- | --- |
| 50 | 78.873 | 78.873 | 28.146 | 0.000 | 0.000 | 0.000 | 61.932 | 0.032 | 61.964 | 0.0% |
| 100 | 44.935 | 44.935 | 11.607 | 0.000 | 0.000 | 0.000 | 33.697 | 0.129 | 33.826 | 0.1% |
| 150 | 34.321 | 34.321 | 8.325 | 0.000 | 0.000 | 0.000 | 25.454 | 0.202 | 25.656 | 0.2% |
| 200 | 27.789 | 27.789 | 6.636 | 0.000 | 0.000 | 0.000 | 20.485 | 0.253 | 20.738 | 0.3% |
| 300 | 20.094 | 20.094 | 4.840 | 0.000 | 0.000 | 0.000 | 14.684 | 0.325 | 15.010 | 0.4% |
| 400 | 15.747 | 15.747 | 3.902 | 0.000 | 0.000 | 0.000 | 11.424 | 0.375 | 11.799 | 0.6% |
| 500 | 12.968 | 12.968 | 3.330 | 0.000 | 0.000 | 0.000 | 9.342 | 0.413 | 9.755 | 0.7% |
| 600 | 11.041 | 11.041 | 2.948 | 0.000 | 0.000 | 0.000 | 7.900 | 0.443 | 8.343 | 0.9% |
| 750 | 9.053 | 9.053 | 2.567 | 0.000 | 0.000 | 0.000 | 6.414 | 0.477 | 6.891 | 1.1% |
| 900 | 7.694 | 7.694 | 2.314 | 0.000 | 0.000 | 0.000 | 5.398 | 0.503 | 5.901 | 1.3% |

At 300 K the principal values are 4.84, 20.1 and 20.1, and the terms between branches give 2% of the mean. From 300 to 600 K the mean goes as T to the power −0.85, where particles with a classical heat capacity would give −1. The value at 50 K hangs on few modes, and is the least sure.

With the heat capacity C, the mean conductivity gives the diffusivity κ/C, which sets how fast a change of temperature spreads, and the effusivity √(κC), which sets how much heat a surface takes up.

| T (K) | κ (W/(m K)) | C (MJ/(m³ K)) | Diffusivity (mm²/s) | Effusivity (W √s/(m² K)) |
| --- | --- | --- | --- | --- |
| 100 | 33.8 | 1.89 | 17.9 | 7990 |
| 300 | 15.0 | 2.76 | 5.44 | 6440 |
| 600 | 8.34 | 2.87 | 2.91 | 4890 |

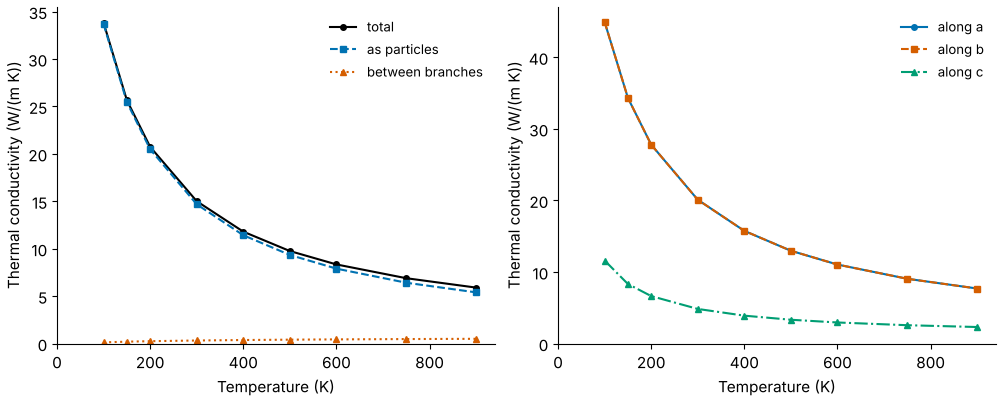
The lattice's thermal conductivity of S4, from the first run (on a mesh, with Lorentzian lines), as the mean over directions with its two parts (left), and in total along the conventional cell's axes (right).

#### Which phonons carry it

| Frequency (THz) | Particle conductivity at 300 K (mW/(m K)) |
| --- | --- |
| 0.00 to 0.36 | 57.7 |
| 0.36 to 0.72 | 116.2 |
| 0.72 to 1.08 | 334.7 |
| 1.08 to 1.44 | 402.5 |
| 1.44 to 1.81 | 541.3 |
| 1.81 to 2.17 | 324.9 |
| 2.17 to 2.53 | 464.2 |
| 2.53 to 2.89 | 529.3 |
| 2.89 to 3.25 | 807.9 |
| 3.25 to 3.61 | 1108.6 |
| 3.61 to 3.97 | 1654.5 |
| 3.97 to 4.33 | 1879.0 |
| 4.33 to 4.69 | 1803.7 |
| 4.69 to 5.05 | 1683.5 |
| 5.05 to 5.42 | 1534.5 |
| 5.42 to 5.78 | 907.9 |
| 5.78 to 6.14 | 330.3 |
| 6.14 to 6.50 | 133.5 |
| 6.50 to 6.86 | 61.6 |
| 6.86 to 7.22 | 8.4 |

| Mean free path up to (nm) | Share of the particle conductivity |
| --- | --- |
| 1.9 | 0.4% |
| 3.9 | 1.5% |
| 7.7 | 6.3% |
| 15 | 27.3% |
| 31 | 60.5% |
| 62 | 92.7% |
| 124 | 97.4% |
| 247 | 98.9% |

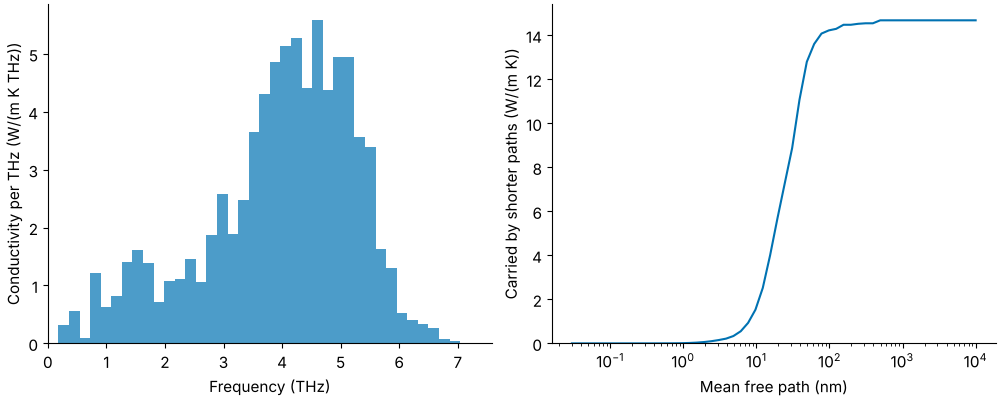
Which phonons of S4 carry the particle part of the conductivity at 300 K, by frequency (left) and accumulated over mean free path (right). Half of it comes from under 4.2 THz, and half from paths shorter than 25 nm.

Walls a distance L apart add a rate of about v/L to each mode. This is the mean conductivity with them, taking the terms between branches as unchanged, beside that of an isotopically pure crystal.

| T (K) | Large crystal | L = 10 nm | L = 30 nm | L = 100 nm | L = 1,000 nm | No isotopes |
| --- | --- | --- | --- | --- | --- | --- |
| 100 | 33.8 | 4.83 | 10.4 | 18.9 | 30.5 | 44.1 |
| 300 | 15.0 | 4.94 | 8.40 | 11.8 | 14.6 | 17.0 |
| 600 | 8.34 | 3.99 | 5.86 | 7.30 | 8.21 | 8.91 |

#### Convergence

At 300 K, as means over directions in W/(m K):

| Run | Wave vectors | Range of the constants (Å) | As particles | Between branches | Total |
| --- | --- | --- | --- | --- | --- |
| Main | 768 | 5.21 | 14.684 | 0.325 | 15.010 |
| Coarser mesh | 196 | 5.21 | 13.768 | 0.426 | 14.194 |
| Coarser mesh and shorter range | 196 | 4.29 | 16.498 | 0.399 | 16.897 |

The bar below also uses the test against r²SCAN+rVV10 that was made for the thermal expansion, in which the potential's harmonic forces were 0.98 times DFT's, and its anharmonic ones 0.93 times.

The runs' differences give an error bar on the mean at 300 K. Where the finer mesh gives more, what a mesh misses is taken to go as its spacing. The particle part goes as the harmonic constants to the power 3.5, over the square of the cubic ones, and the coherence roughly as the root of the harmonic ones. Scaling each set to match DFT's forces gives the last two rows.

| Source | Arithmetic | Change (W/(m K)) |
| --- | --- | --- |
| Mesh, carried on to an endless one | (15.010 − 14.194)/(∛(768/196) − 1) | 1.415 |
| Range of the constants | 16.897 − 14.194 | 2.703 |
| The potential against DFT, in the particle part | 14.684 × (0.93²/0.98^3.5 − 1) | −1.053 |
| The potential against DFT, in the coherence | 0.325 × (1/√0.98 − 1) | 0.003 |

The root of the sum of their squares is 3.228 W/(m K).

A finite mesh misses the longest sound waves, and relaxation times treat collisions that keep the crystal momentum as if they resisted the flow. Both tend to make the value too low, and leaving out four-phonon scattering and defects makes it too high.

### The polymorph's values

At 300 K the mean is 15 ± 3 W/(m K). That bar is the mean's alone, and covers the mesh and the range of the third-order constants, and the potential's difference from DFT. It doesn't cover the harmonic supercell's size, four-phonon scattering, the shift of frequencies with temperature or defects, which may matter more.

At 300 K S4 conducts 20.1, 20.1 and 4.84 W/(m K) along its conventional axes a, b and c. Half of its particle part comes from mean free paths under 25 nm, and grains of 30 nm would bring the mean down to 8.40 W/(m K).

Along the cell's longest repeat S4 conducts 4.84 W/(m K) at 300 K on the main mesh, and 1.77 on the coarser one. The main mesh is fine along that line and coarse across it, which can overstate the sound waves that run that way. So that value and the anisotropy aren't converged. In S4 a shorter range for the third-order constants changes the value by 19%, so it isn't converged in that range. This is the lattice's part alone. If it is a metal, as in the DFT that relaxed it, the electrons carry heat too and scatter the phonons, and both are left out. The values are for a perfect crystal, and assume that the phase survives at each temperature.

## Inelastic neutron scattering of polymorph S4

The phonons here are calculated in the learned interatomic potential that was used for the structure search.

A neutron that creates a phonon loses that phonon's energy, so the scattering at each momentum transfer Q maps the spectrum. For one mode of angular frequency ω and eigenvector e, the strength is |Σ b·exp(−Q·U·Q/2)·(Q·e)/√m|²·(n + 1)·ħ/(2ω). Σ runs over the primitive cell's N atoms, b is the natural element's coherent scattering length in pymatgen's table, U the atom's mean square displacement, m its mass and n the mode's occupation. The dynamical matrix is taken at Q with the atoms' positions in its phases, so e already holds the phase factor through which the atoms interfere. S(Q, E) is the sum of the strengths in an energy bin, averaged over the directions of Q, and divided by N and by the bin's width. Modes under 0.1 THz are left out.

### Polymorph S4

The phonons are the learned potential's, from a supercell of 3168 atoms. In each of 40 shells of Q, 0.25 1/Å thick, 100 vectors were drawn at random. The table gives S(Q, E) in thousandths of fm² per meV and atom, averaged over ranges of Q in 1/Å. Empty rows are skipped. Below the optical modes the scattering comes from few of the vectors, and is the least sure. Warming fills the low modes, but its thermal factor also weakens every one-phonon line, so the warm spectrum can lie under the cold one at high energies.

| Energy (meV) | 20 K, Q 0 to 2 | 20 K, Q 2 to 4 | 20 K, Q 4 to 6 | 20 K, Q 6 to 8 | 20 K, Q 8 to 10 | 300 K, Q 2 to 10 |
| --- | --- | --- | --- | --- | --- | --- |
| 0.0 to 0.8 | 0.0 | 0.0 | 0.0 | 0.0 | 0.0 | 0.0 |
| 0.8 to 1.6 | 0.0 | 0.0 | 0.0 | 1.1 | 1.6 | 6.6 |
| 1.6 to 2.3 | 0.1 | 4.1 | 0.6 | 4.2 | 48.0 | 123.2 |
| 2.3 to 3.1 | 0.0 | 1.1 | 1.8 | 3.5 | 9.6 | 28.1 |
| 3.1 to 3.9 | 0.1 | 1.7 | 1.6 | 3.9 | 39.7 | 68.8 |
| 3.9 to 4.7 | 0.0 | 3.5 | 10.2 | 11.3 | 30.7 | 73.5 |
| 4.7 to 5.4 | 0.1 | 5.0 | 11.5 | 13.2 | 32.7 | 72.9 |
| 5.4 to 6.2 | 0.1 | 5.2 | 10.8 | 8.0 | 43.1 | 70.8 |
| 6.2 to 7.0 | 0.1 | 8.2 | 20.0 | 19.8 | 42.2 | 86.2 |
| 7.0 to 7.8 | 0.1 | 5.8 | 20.3 | 18.6 | 61.9 | 91.9 |
| 7.8 to 8.5 | 0.2 | 6.1 | 20.0 | 31.7 | 58.2 | 92.5 |
| 8.5 to 9.3 | 0.2 | 7.2 | 24.7 | 39.4 | 50.2 | 90.6 |
| 9.3 to 10.1 | 0.1 | 9.3 | 24.0 | 52.1 | 66.4 | 104.9 |
| 10.1 to 10.9 | 0.2 | 9.4 | 32.1 | 58.7 | 73.8 | 114.1 |
| 10.9 to 11.6 | 0.2 | 12.8 | 35.6 | 52.9 | 98.0 | 122.9 |
| 11.6 to 12.4 | 0.2 | 14.4 | 38.4 | 69.2 | 112.0 | 136.6 |
| 12.4 to 13.2 | 0.2 | 18.1 | 49.0 | 79.7 | 126.0 | 152.1 |
| 13.2 to 14.0 | 0.4 | 25.3 | 66.8 | 118.4 | 192.5 | 216.9 |
| 14.0 to 14.7 | 0.8 | 33.5 | 86.7 | 157.6 | 235.6 | 266.1 |
| 14.7 to 15.5 | 1.0 | 38.1 | 94.0 | 198.7 | 271.0 | 302.7 |
| 15.5 to 16.3 | 1.1 | 36.0 | 98.5 | 193.4 | 277.1 | 294.6 |
| 16.3 to 17.1 | 1.2 | 41.2 | 109.7 | 214.8 | 312.4 | 320.9 |
| 17.1 to 17.8 | 1.4 | 38.2 | 102.6 | 209.1 | 299.8 | 297.9 |
| 17.8 to 18.6 | 1.4 | 33.2 | 93.1 | 180.2 | 281.2 | 262.0 |
| 18.6 to 19.4 | 2.0 | 34.7 | 97.2 | 185.4 | 270.3 | 255.4 |
| 19.4 to 20.2 | 2.5 | 33.4 | 90.0 | 177.8 | 284.2 | 248.8 |
| 20.2 to 20.9 | 3.0 | 28.4 | 86.4 | 149.2 | 256.3 | 215.7 |
| 20.9 to 21.7 | 3.7 | 28.9 | 83.6 | 142.3 | 237.1 | 199.9 |
| 21.7 to 22.5 | 4.2 | 32.4 | 82.9 | 146.5 | 240.7 | 199.5 |
| 22.5 to 23.3 | 4.6 | 31.2 | 85.2 | 150.8 | 262.9 | 206.8 |
| 23.3 to 24.0 | 4.2 | 22.4 | 53.9 | 112.7 | 175.7 | 139.2 |
| 24.0 to 24.8 | 6.3 | 21.5 | 58.5 | 119.5 | 186.2 | 143.4 |
| 24.8 to 25.6 | 6.7 | 20.6 | 47.4 | 109.1 | 172.3 | 126.2 |
| 25.6 to 26.4 | 9.7 | 27.6 | 70.9 | 141.7 | 249.3 | 174.2 |
| 26.4 to 27.1 | 10.3 | 25.5 | 72.1 | 143.1 | 268.9 | 179.7 |
| 27.1 to 27.9 | 8.1 | 17.0 | 42.7 | 98.9 | 172.2 | 114.8 |
| 27.9 to 28.7 | 1.3 | 2.6 | 7.5 | 12.6 | 31.5 | 17.7 |
| 28.7 to 29.5 | 0.6 | 1.2 | 3.4 | 5.4 | 10.2 | 6.4 |
| 29.5 to 30.2 | 0.1 | 0.4 | 0.6 | 1.0 | 2.6 | 1.4 |

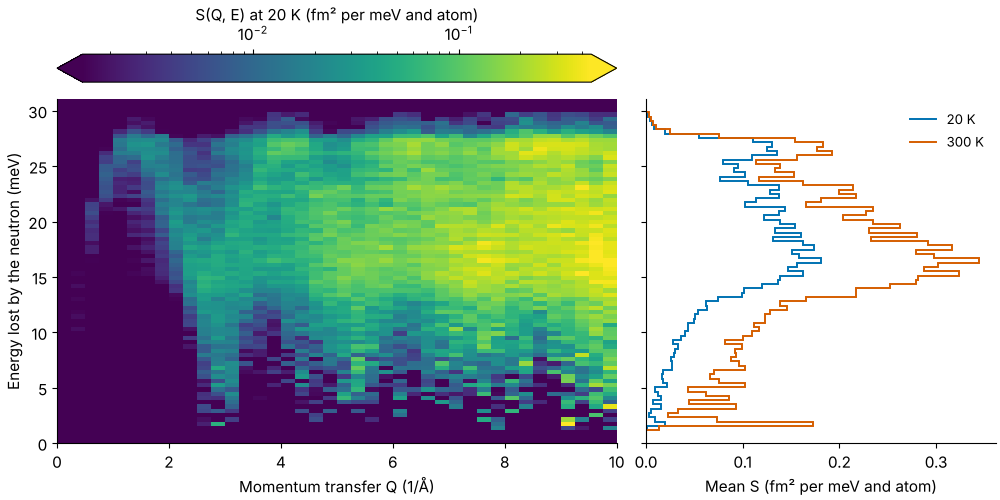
The coherent one-phonon scattering by a powder of S4 at 20 K (left, on a logarithmic scale), and its mean over Q from 2 to 10 1/Å at two temperatures (right). The speckle comes from sampling 100 vectors in each shell of Q.

These are the peaks of the mean spectrum at 20 K. A peak is a bin, 0.39 meV wide, that stands over three combined standard errors above the dip between it and any higher one. The search starts after the first bin that lies wholly above 0.1 THz, and at most the ten highest are listed.

| Energy (meV) | THz | S (fm² per meV and atom) | Standard error of S over ten batches of directions |
| --- | --- | --- | --- |
| 16.5 | 3.99 | 0.1805 | ±0.0066 |
| 18.8 | 4.55 | 0.1603 | ±0.0051 |
| 19.6 | 4.74 | 0.1539 | ±0.0051 |
| 22.3 | 5.39 | 0.1377 | ±0.0069 |
| 24.2 | 5.86 | 0.1023 | ±0.0039 |
| 26.2 | 6.33 | 0.1353 | ±0.0048 |

### Limits

The bars cover the sampling alone. Incoherent scattering, absorption, scattering by several phonons and the modes' widths are left out, as is which Q and E an instrument can reach.

## Powder patterns and thermal motion of polymorph S4

DFT here is VASP in r²SCAN+rVV10.

The phonons here are calculated in the learned interatomic potential that was used for the structure search.

A powder pattern is how a laboratory would recognise the phase. The lines' places follow from the cell by Bragg's law, λ = 2d sin θ, and their strengths from the structure factor F = Σ f·exp(−2π² g·U·g)·exp(2πi g·r), summed over the atoms. Here g is the reciprocal vector of length 1/d, r an atom's place, U its tensor of mean square displacements, and f its scattering strength. For X-rays f starts at the atomic number and falls with sin θ/λ, and for neutrons it's a fixed length, which doesn't grow with the atomic number. Both come from standard tables for neutral, natural atoms. The wavelength is set to λ = 1.5406 Å (copper Kα₁) throughout.

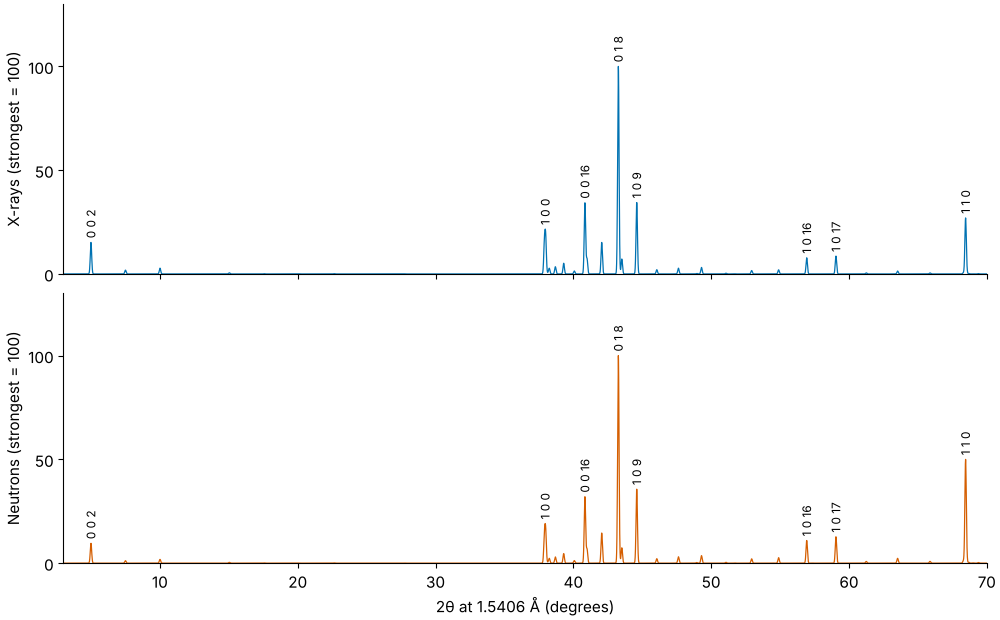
The calculated powder pattern of S4, for X-rays (top) and neutrons (bottom). Lines are given a full width of 0.12°, and some strong peaks are labelled, in the conventional cell of S4, by the reflection that adds the most at their top.

### Polymorph S4

DFT's static cell, in P3m1, has a = 2.734, b = 2.734 and c = 35.228 Å, with α = 90.0°, β = 90.0° and γ = 120.0°. The thermal strain comes from the learned potential's phonons in twelve strained cells. To first order it is the elastic compliance times Σ E·γ/V, where E is a mode's energy with its zero-point part, γ its Grüneisen tensor and V the volume. At 300 K that gives 0.19%, 0.19% and 0.28% along a, b and c. The cell then has a = 2.739, b = 2.739 and c = 35.326 Å, with α = 90.0°, β = 90.0° and γ = 120.0°, which is 0.7% larger in volume. The fractional coordinates are left as DFT's.

#### Thermal motion

An atom of mass m has U = Σ E·e·e*/(m·ω²), averaged over the mesh's wave vectors and summed over the branches, where E is a mode's energy with its zero-point part and e the atom's part of its eigenvector. These come from the learned potential's harmonic phonons, on a mesh of 24×24×2. A finite mesh misses a little of the longest waves' motion. At 300 K the distinct sites have the following, in Å², with B = 8π²U for the mean.

| Element and Wyckoff letter | x | y | z | Least U | Middle | Greatest | Mean U | B |
| --- | --- | --- | --- | --- | --- | --- | --- | --- |
| Pd b | 0.3333 | 0.6667 | 0.7144 | 0.0046 | 0.0048 | 0.0048 | 0.0047 | 0.37 |
| Pd b | 0.3333 | 0.6667 | 0.5844 | 0.0032 | 0.0038 | 0.0038 | 0.0036 | 0.28 |
| Pd c | 0.6667 | 0.3333 | 0.6494 | 0.0043 | 0.0048 | 0.0048 | 0.0046 | 0.37 |
| Pd a | 0.0000 | 0.0000 | 0.7792 | 0.0047 | 0.0052 | 0.0052 | 0.0050 | 0.40 |
| Pd b | 0.3333 | 0.6667 | 0.8445 | 0.0043 | 0.0048 | 0.0048 | 0.0046 | 0.37 |
| Pd a | 0.0000 | 0.0000 | 0.9094 | 0.0033 | 0.0036 | 0.0036 | 0.0035 | 0.28 |
| Os c | 0.6667 | 0.3333 | 0.2158 | 0.0017 | 0.0017 | 0.0018 | 0.0018 | 0.14 |
| Os a | 0.0000 | 0.0000 | 0.0319 | 0.0017 | 0.0017 | 0.0019 | 0.0018 | 0.14 |
| Os c | 0.6667 | 0.3333 | 0.0931 | 0.0018 | 0.0018 | 0.0019 | 0.0018 | 0.15 |
| Os a | 0.0000 | 0.0000 | 0.1546 | 0.0018 | 0.0018 | 0.0019 | 0.0018 | 0.14 |
| Os c | 0.6667 | 0.3333 | 0.4607 | 0.0017 | 0.0017 | 0.0019 | 0.0018 | 0.14 |
| Os a | 0.0000 | 0.0000 | 0.2768 | 0.0017 | 0.0017 | 0.0018 | 0.0018 | 0.14 |
| Os c | 0.6667 | 0.3333 | 0.3380 | 0.0018 | 0.0018 | 0.0019 | 0.0018 | 0.14 |
| Os a | 0.0000 | 0.0000 | 0.3995 | 0.0018 | 0.0018 | 0.0019 | 0.0018 | 0.15 |
| Os a | 0.0000 | 0.0000 | 0.5205 | 0.0023 | 0.0026 | 0.0026 | 0.0025 | 0.20 |
| Os c | 0.6667 | 0.3333 | 0.9723 | 0.0022 | 0.0022 | 0.0022 | 0.0022 | 0.18 |

| T (K) | Mean U of Pd | Mean U of Os |
| --- | --- | --- |
| 0 | 0.0012 | 0.0006 |
| 100 | 0.0018 | 0.0008 |
| 200 | 0.0030 | 0.0013 |
| 300 | 0.0044 | 0.0019 |
| 400 | 0.0057 | 0.0025 |
| 600 | 0.0085 | 0.0037 |
| 900 | 0.0127 | 0.0056 |

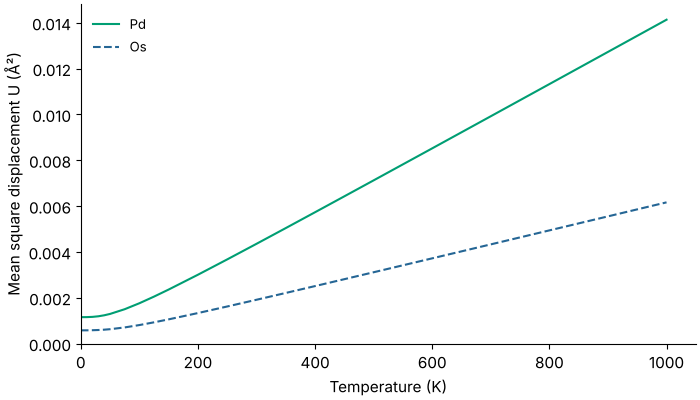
The harmonic mean square displacement along one direction in S4, averaged over directions and over each element's atoms. What remains at 0 K is zero-point motion.

#### The strongest X-ray line, worked through

For 0 1 8, d = 2.0895 Å, so 2θ = 43.26° and sin θ/λ = 0.2393 per Å. Each element's sum is over its atoms in the calculated cell of 16, and holds their phases and thermal factors.

| Element | f (electrons) | Sum, real part | Imaginary part |
| --- | --- | --- | --- |
| Pd | 34.91 | −3.140 | 3.713 |
| Os | 61.31 | 5.609 | 6.548 |

Adding f times each sum gives |F| = 580.4 electrons. The line's strength is |F|² times the number of equivalent reflections, 6, times the Lorentz and polarisation factor (1 + cos²2θ)/(sin²θ·cos θ) = 12.1. Neutrons have the same form without the factor 1 + cos²2θ.

#### Lines

From 2θ = 3.1° to 70°, 39 distinct reflections reach 1% of the strongest for X-rays or for neutrons. Reflections that overlap are listed apart.

| h k l | d (Å) | 2θ (°) | Equivalents | X-ray F (electrons) | X-ray strength (strongest = 100) | Neutron F (fm) | Neutron strength (strongest = 100) |
| --- | --- | --- | --- | --- | --- | --- | --- |
| 0 0 2 | 17.6632 | 5.00 | 2 | 57.9 | 28.8 | 9.1 | 18.1 |
| 0 0 3 | 11.7755 | 7.50 | 2 | 30.2 | 3.5 | 4.8 | 2.2 |
| 0 0 4 | 8.8316 | 10.01 | 2 | 49.8 | 5.3 | 7.9 | 3.4 |
| 0 0 6 | 5.8877 | 15.04 | 2 | 33.2 | 1.0 | 5.4 | 0.7 |
| 1 0 0 | 2.3719 | 37.90 | 6 | 262.7 | 27.5 | 44.7 | 24.8 |
| 0 1 1 | 2.3666 | 37.99 | 6 | 198.2 | 15.6 | 33.5 | 13.9 |
| 1 0 1 | 2.3666 | 37.99 | 6 | 201.4 | 16.1 | 33.3 | 13.7 |
| 1 0 2 | 2.3508 | 38.26 | 6 | 104.5 | 4.3 | 17.0 | 3.6 |
| 0 1 3 | 2.3252 | 38.69 | 6 | 122.3 | 5.7 | 20.3 | 4.9 |
| 0 1 4 | 2.2907 | 39.30 | 6 | 159.8 | 9.4 | 26.8 | 8.4 |
| 0 1 5 | 2.2486 | 40.07 | 6 | 70.4 | 1.7 | 11.6 | 1.5 |
| 0 0 16 | 2.2079 | 40.84 | 2 | 757.9 | 64.7 | 129.1 | 60.4 |
| 0 1 6 | 2.2001 | 40.99 | 6 | 140.9 | 6.6 | 24.2 | 6.3 |
| 1 0 6 | 2.2001 | 40.99 | 6 | 146.4 | 7.2 | 24.5 | 6.5 |
| 0 1 7 | 2.1466 | 42.06 | 6 | 213.7 | 14.4 | 36.8 | 14.0 |
| 1 0 7 | 2.1466 | 42.06 | 6 | 212.5 | 14.3 | 36.1 | 13.5 |
| 0 1 8 | 2.0895 | 43.26 | 6 | 580.4 | 100.0 | 100.9 | 100.0 |
| 1 0 8 | 2.0895 | 43.26 | 6 | 547.8 | 89.1 | 95.3 | 89.2 |
| 0 0 17 | 2.0780 | 43.52 | 2 | 373.2 | 13.6 | 65.7 | 14.0 |
| 0 1 9 | 2.0300 | 44.60 | 6 | 324.7 | 29.2 | 56.9 | 30.1 |
| 1 0 9 | 2.0300 | 44.60 | 6 | 359.5 | 35.8 | 63.3 | 37.3 |
| 0 1 10 | 1.9692 | 46.05 | 6 | 91.9 | 2.2 | 16.1 | 2.3 |
| 1 0 10 | 1.9692 | 46.05 | 6 | 80.2 | 1.7 | 14.1 | 1.8 |
| 1 0 11 | 1.9079 | 47.62 | 6 | 138.2 | 4.6 | 24.6 | 5.0 |
| 0 1 12 | 1.8470 | 49.30 | 6 | 71.6 | 1.1 | 12.9 | 1.3 |
| 1 0 12 | 1.8470 | 49.30 | 6 | 147.4 | 4.8 | 26.6 | 5.5 |
| 0 1 14 | 1.7282 | 52.94 | 6 | 89.6 | 1.5 | 16.5 | 1.9 |
| 1 0 14 | 1.7282 | 52.94 | 6 | 91.7 | 1.6 | 17.0 | 2.0 |
| 0 1 15 | 1.6712 | 54.89 | 6 | 107.5 | 2.0 | 20.1 | 2.7 |
| 1 0 15 | 1.6712 | 54.89 | 6 | 100.1 | 1.7 | 18.8 | 2.3 |
| 0 1 16 | 1.6161 | 56.93 | 6 | 203.8 | 6.6 | 38.7 | 9.3 |
| 1 0 16 | 1.6161 | 56.93 | 6 | 225.7 | 8.1 | 42.8 | 11.4 |
| 0 1 17 | 1.5630 | 59.05 | 6 | 219.5 | 7.1 | 42.1 | 10.4 |
| 1 0 17 | 1.5630 | 59.05 | 6 | 250.4 | 9.2 | 48.2 | 13.6 |
| 0 1 19 | 1.4633 | 63.53 | 6 | 144.5 | 2.6 | 28.6 | 4.3 |
| 0 1 20 | 1.4167 | 65.88 | 6 | 86.6 | 0.9 | 17.5 | 1.5 |
| 1 0 21 | 1.3721 | 68.30 | 6 | 81.4 | 0.7 | 16.9 | 1.4 |
| 1 1 0 | 1.3694 | 68.46 | 6 | 679.8 | 49.1 | 138.7 | 91.2 |
| 1 1 1 | 1.3684 | 68.52 | 12 | 129.7 | 3.6 | 25.6 | 6.2 |

### Limits

Texture, absorption, anomalous scattering and diffuse scattering are left out.

## Local structure and the atoms' vibrations of polymorph S4

The phonons here are calculated in the learned interatomic potential that was used for the structure search.

Total scattering and X-ray absorption fine structure see distances between atoms, blurred by vibration. Neighbours tend to move together, so the blur is less than their separate motions would give. For two atoms joined by the unit vector d, the mean square relative displacement is σ² = d·U₁·d + d·U₂·d − 2⟨(d·u₁)(d·u₂)⟩, where U is an atom's own mean square displacement and the last term is summed over all the phonons with their phases.

### Polymorph S4

The phonons are the learned potential's, from a supercell of 3168 atoms and a mesh of 24×24×2 wave vectors. Distances are those of its static structure, with no thermal expansion.

#### Near contacts

Each row is a set of contacts that symmetry makes equal, in the first shell of its two elements. Two elements are listed if their shortest distance is within 1.25 times the larger of their nearest-neighbour distances. A shell ends at the widest gap in their distances that begins within 1.35 times the shortest. σ² is in Å². The last column is the share of the two atoms' separate motion at 300 K that their moving together removes.

| Pair | Length (Å) | In the primitive cell | σ² at 20 K | σ² at 100 K | σ² at 200 K | σ² at 300 K | σ² at 450 K | σ² at 600 K | Correlation |
| --- | --- | --- | --- | --- | --- | --- | --- | --- | --- |
| Pd–Pd | 2.734 | 3 | 0.0019 | 0.0025 | 0.0040 | 0.0056 | 0.0082 | 0.0109 | 41% |
| Pd–Pd | 2.734 | 3 | 0.0018 | 0.0022 | 0.0033 | 0.0047 | 0.0069 | 0.0091 | 37% |
| Pd–Pd | 2.734 | 3 | 0.0019 | 0.0025 | 0.0040 | 0.0057 | 0.0083 | 0.0110 | 41% |
| Pd–Pd | 2.734 | 3 | 0.0020 | 0.0026 | 0.0042 | 0.0060 | 0.0087 | 0.0116 | 43% |
| Pd–Pd | 2.734 | 3 | 0.0020 | 0.0025 | 0.0040 | 0.0057 | 0.0083 | 0.0110 | 40% |
| Pd–Pd | 2.734 | 3 | 0.0017 | 0.0021 | 0.0032 | 0.0046 | 0.0066 | 0.0087 | 37% |
| Pd–Pd | 2.761 | 3 | 0.0020 | 0.0026 | 0.0043 | 0.0061 | 0.0089 | 0.0118 | 36% |
| Pd–Pd | 2.765 | 3 | 0.0020 | 0.0026 | 0.0042 | 0.0060 | 0.0087 | 0.0115 | 35% |
| Pd–Pd | 2.770 | 3 | 0.0019 | 0.0024 | 0.0039 | 0.0055 | 0.0081 | 0.0107 | 30% |
| Pd–Pd | 2.771 | 3 | 0.0019 | 0.0025 | 0.0039 | 0.0056 | 0.0081 | 0.0108 | 29% |
| Pd–Pd | 2.774 | 3 | 0.0020 | 0.0027 | 0.0044 | 0.0063 | 0.0092 | 0.0122 | 33% |
| Pd–Os | 2.722 | 3 | 0.0014 | 0.0018 | 0.0027 | 0.0039 | 0.0057 | 0.0075 | 31% |
| Pd–Os | 2.748 | 3 | 0.0015 | 0.0019 | 0.0030 | 0.0042 | 0.0061 | 0.0081 | 27% |
| Os–Os | 2.634 | 3 | 0.0010 | 0.0011 | 0.0017 | 0.0024 | 0.0035 | 0.0046 | 42% |
| Os–Os | 2.642 | 3 | 0.0010 | 0.0012 | 0.0018 | 0.0026 | 0.0038 | 0.0050 | 39% |
| Os–Os | 2.671 | 3 | 0.0010 | 0.0011 | 0.0017 | 0.0024 | 0.0034 | 0.0045 | 34% |
| Os–Os | 2.672 | 3 | 0.0010 | 0.0011 | 0.0017 | 0.0024 | 0.0035 | 0.0046 | 34% |
| Os–Os | 2.672 | 3 | 0.0010 | 0.0011 | 0.0017 | 0.0024 | 0.0035 | 0.0045 | 36% |
| Os–Os | 2.673 | 3 | 0.0010 | 0.0011 | 0.0017 | 0.0024 | 0.0035 | 0.0046 | 34% |
| Os–Os | 2.677 | 3 | 0.0010 | 0.0011 | 0.0017 | 0.0024 | 0.0035 | 0.0046 | 36% |
| Os–Os | 2.686 | 3 | 0.0010 | 0.0012 | 0.0018 | 0.0025 | 0.0036 | 0.0048 | 33% |
| Os–Os | 2.686 | 3 | 0.0010 | 0.0012 | 0.0018 | 0.0025 | 0.0036 | 0.0048 | 33% |
| Os–Os | 2.734 | 3 | 0.0010 | 0.0012 | 0.0019 | 0.0027 | 0.0039 | 0.0051 | 23% |
| Os–Os | 2.734 | 3 | 0.0010 | 0.0012 | 0.0018 | 0.0026 | 0.0037 | 0.0049 | 26% |
| Os–Os | 2.734 | 3 | 0.0010 | 0.0013 | 0.0020 | 0.0028 | 0.0041 | 0.0054 | 23% |
| Os–Os | 2.734 | 3 | 0.0010 | 0.0012 | 0.0019 | 0.0027 | 0.0039 | 0.0052 | 23% |
| Os–Os | 2.734 | 3 | 0.0010 | 0.0012 | 0.0018 | 0.0026 | 0.0037 | 0.0049 | 26% |
| Os–Os | 2.734 | 3 | 0.0010 | 0.0012 | 0.0019 | 0.0027 | 0.0039 | 0.0051 | 23% |
| Os–Os | 2.734 | 3 | 0.0010 | 0.0012 | 0.0019 | 0.0027 | 0.0040 | 0.0052 | 23% |
| Os–Os | 2.734 | 3 | 0.0010 | 0.0013 | 0.0020 | 0.0028 | 0.0040 | 0.0053 | 23% |
| Os–Os | 2.734 | 3 | 0.0013 | 0.0017 | 0.0028 | 0.0041 | 0.0060 | 0.0079 | 20% |
| Os–Os | 2.734 | 3 | 0.0012 | 0.0015 | 0.0024 | 0.0035 | 0.0051 | 0.0068 | 22% |

Where a shell is narrow, a measurement sees its thermal σ² and the static variance of its lengths added together. By kind, and split at any gap of over 0.2 Å, these are:

| Pair | Contacts in the primitive cell | Mean length (Å) | Static variance (Å²) | Thermal σ² at 20 K (Å²) | At 300 K | Range of lengths (Å) | Range of σ² at 300 K |
| --- | --- | --- | --- | --- | --- | --- | --- |
| Pd–Pd | 33 | 2.750 | 0.0003 | 0.0019 | 0.0056 | 2.734 to 2.774 | 0.0046 to 0.0063 |
| Pd–Os | 6 | 2.735 | 0.0002 | 0.0015 | 0.0040 | 2.722 to 2.748 | 0.0039 to 0.0042 |
| Os–Os | 57 | 2.703 | 0.0012 | 0.0010 | 0.0027 | 2.634 to 2.734 | 0.0024 to 0.0041 |

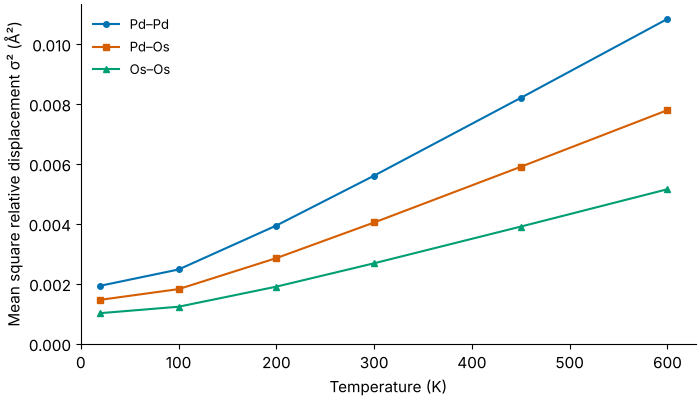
The mean σ² of each kind of near contact in S4. A stiff bond has a small value that rises slowly.

#### Pair distribution

Every pair within 13.5 Å adds a Gaussian of variance σ² at its distance. With ρᵢⱼ(r) the pairs of two elements per Å and per atom, each counted from both of its atoms, ρ the atoms per Å³ and w an element's weight, G(r) = Σ wᵢ·wⱼ·ρᵢⱼ(r)/(⟨w⟩²·r) − 4πr·ρ. Here ρ = 1/14.239. For X-rays w is taken as the atomic number, and for neutrons it is the natural element's scattering length in pymatgen's table. At 300 K, in 1/Å²:

| r (Å) | X-rays | neutrons |
| --- | --- | --- |
| 1.20 | −1.06 | −1.06 |
| 1.30 | −1.15 | −1.15 |
| 1.40 | −1.24 | −1.24 |
| 1.50 | −1.32 | −1.32 |
| 1.60 | −1.41 | −1.41 |
| 1.70 | −1.50 | −1.50 |
| 1.80 | −1.59 | −1.59 |
| 1.90 | −1.68 | −1.68 |
| 2.00 | −1.77 | −1.77 |
| 2.10 | −1.85 | −1.85 |
| 2.20 | −1.94 | −1.94 |
| 2.30 | −2.03 | −2.03 |
| 2.40 | −2.12 | −2.12 |
| 2.50 | −2.09 | −2.09 |
| 2.60 | 4.93 | 5.15 |
| 2.70 | 24.86 | 25.49 |
| 2.80 | 8.28 | 8.19 |
| 2.90 | −1.83 | −1.90 |
| 3.00 | −2.63 | −2.63 |
| 3.10 | −2.74 | −2.74 |
| 3.20 | −2.82 | −2.82 |
| 3.30 | −2.91 | −2.91 |
| 3.40 | −3.00 | −3.00 |
| 3.50 | −3.09 | −3.09 |
| 3.60 | −3.16 | −3.16 |
| 3.70 | −2.13 | −2.10 |
| 3.80 | 5.96 | 6.24 |
| 3.90 | 1.54 | 1.52 |
| 4.00 | −2.82 | −2.89 |
| 4.10 | −3.54 | −3.55 |
| 4.20 | −3.27 | −3.25 |
| 4.30 | −1.62 | −1.52 |
| 4.40 | −3.04 | −3.01 |
| 4.50 | −3.64 | −3.67 |
| 4.60 | 1.13 | 1.17 |
| 4.70 | 20.92 | 21.48 |
| 4.80 | 6.52 | 6.43 |
| 4.90 | −3.14 | −3.23 |
| 5.00 | −1.85 | −1.75 |
| 5.10 | 7.03 | 7.51 |
| 5.20 | −0.75 | −0.68 |
| 5.30 | −3.24 | −3.39 |
| 5.40 | 0.41 | 0.37 |
| 5.50 | 2.63 | 2.73 |
| 5.60 | −3.88 | −3.92 |
| 5.70 | −4.96 | −4.96 |
| 5.80 | −5.11 | −5.11 |
| 5.90 | −4.96 | −4.97 |
| 6.00 | 0.00 | 0.06 |
| 6.10 | 8.66 | 8.86 |
| 6.20 | −1.47 | −1.62 |
| 6.30 | −2.96 | −2.92 |
| 6.40 | 3.71 | 4.08 |
| 6.50 | −2.30 | −2.27 |
| 6.60 | 0.15 | 0.22 |
| 6.70 | 3.37 | 3.55 |
| 6.80 | −4.05 | −4.09 |
| 6.90 | −0.58 | −0.43 |
| 7.00 | 2.22 | 2.41 |
| 7.10 | 0.16 | 0.06 |
| 7.20 | 20.18 | 20.67 |
| 7.30 | 6.33 | 6.35 |
| 7.40 | −4.90 | −5.02 |
| 7.50 | −5.75 | −5.82 |
| 7.60 | −4.51 | −4.49 |
| 7.70 | 1.06 | 1.28 |
| 7.80 | −3.59 | −3.59 |
| 7.90 | −5.63 | −5.72 |
| 8.00 | −5.42 | −5.55 |

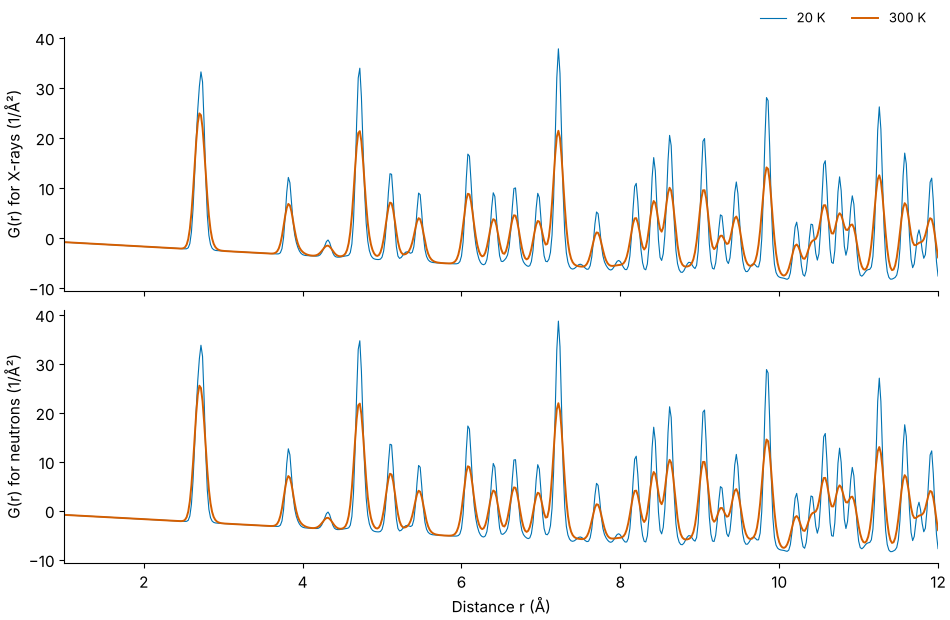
The reduced pair distribution function of S4 at 20 and 300 K, weighted for X-rays and for neutrons. The peaks' widths come from harmonic vibration alone, with no instrument's blur.

#### Kinetic energies and isotopes

An atom's kinetic energy K is half of its share of every mode's energy, and its mean force constant is its mass times its mean square angular frequency. K exceeds the classical 3kT/2 by an amount that, when hot, goes as the force constant over the mass, so among one element's sites the stiffest draws the heavy isotopes most. Modes too soft to count elsewhere are given their classical energy here. For a nominal isotope one unit heavier than the element's mean mass m, whether or not it has one, ln β = (K/kT − 3/2)/(m + 1), to first order in the mass. For the first site below at 300 K that is (40.601/25.852 − 1.5)/(106.42 + 1) = 0.66×10⁻³. Between two phases at equilibrium the difference of their 1000 ln β is the vibrational part of the fractionation, per thousand. In the heaviest elements the nucleus's size matters more.

| Element | Atoms | Nearest neighbour (Å) | K at 20 K (meV) | K at 300 K | K at 600 K | Force constant (N/m) | 1000 ln β at 300 K | At 600 K |
| --- | --- | --- | --- | --- | --- | --- | --- | --- |
| Pd | 1 | 2.734 | 14.025 | 40.601 | 78.476 | 156 | 0.66 | 0.17 |
| Pd | 1 | 2.734 | 15.379 | 40.920 | 78.638 | 183 | 0.77 | 0.19 |
| Pd | 1 | 2.734 | 13.882 | 40.559 | 78.454 | 152 | 0.64 | 0.16 |
| Pd | 1 | 2.734 | 13.618 | 40.504 | 78.427 | 147 | 0.62 | 0.16 |
| Pd | 1 | 2.734 | 13.835 | 40.546 | 78.448 | 151 | 0.64 | 0.16 |
| Pd | 1 | 2.722 | 15.619 | 40.993 | 78.675 | 189 | 0.80 | 0.20 |
| Os | 1 | 2.671 | 15.850 | 41.003 | 78.680 | 340 | 0.45 | 0.11 |
| Os | 1 | 2.634 | 16.201 | 41.117 | 78.738 | 358 | 0.47 | 0.12 |
| Os | 1 | 2.677 | 15.482 | 40.900 | 78.627 | 324 | 0.43 | 0.11 |
| Os | 1 | 2.672 | 15.667 | 40.950 | 78.652 | 332 | 0.44 | 0.11 |
| Os | 1 | 2.642 | 16.198 | 41.108 | 78.733 | 356 | 0.47 | 0.12 |
| Os | 1 | 2.671 | 15.830 | 40.998 | 78.677 | 339 | 0.45 | 0.11 |
| Os | 1 | 2.673 | 15.614 | 40.935 | 78.645 | 329 | 0.44 | 0.11 |
| Os | 1 | 2.672 | 15.545 | 40.920 | 78.637 | 327 | 0.43 | 0.11 |
| Os | 1 | 2.642 | 13.216 | 40.344 | 78.345 | 238 | 0.32 | 0.08 |
| Os | 1 | 2.634 | 14.267 | 40.609 | 78.479 | 279 | 0.37 | 0.09 |

### Limits

The motion is harmonic, so the peaks are symmetric. These values have no error bar of their own.

## Optical properties of Os5Pd3 in polymorph S4

It is one ordered structure, in space group P3m1.

#### Set-up

The cell has 16 atoms, and these vectors in Å, which fix the axes x, y and z and all fractional coordinates: a₁ = (2.7336, 0.0000, 0.0000); a₂ = (-1.3668, 2.3673, 0.0000); a₃ = (0.0000, 0.0000, 35.2284). The ground state is that of r²SCAN+rVV10 in VASP, at 600 eV on a 14×14×1 mesh, with 268 valence electrons.

```
       N       E                     dE             d eps       ncg     rms          rms(c)
DAV:   1     0.597991290077E+04    0.59799E+04   -0.18116E+05  7488   0.244E+03
DAV:   2    -0.374329455521E+02   -0.60173E+04   -0.57788E+04  7240   0.102E+03
DAV:   3    -0.785643372353E+03   -0.74821E+03   -0.70815E+03 11976   0.398E+02
DAV:   4    -0.841037457818E+03   -0.55394E+02   -0.52315E+02 12256   0.119E+02
DAV:   5    -0.847357714092E+03   -0.63203E+01   -0.59977E+01 12368   0.254E+01
DAV:   6    -0.848576268519E+03   -0.12186E+01   -0.11450E+01 12576   0.811E+00    0.234E+02
DAV:   7    -0.674366918679E+03    0.17421E+03   -0.58610E+01  9992   0.522E+01    0.202E+02
DAV:   8    -0.799748044513E+03   -0.12538E+03   -0.21203E+02 12440   0.958E+01    0.204E+02
DAV:   9    -0.675578667870E+03    0.12417E+03   -0.23908E+02 10672   0.548E+01    0.117E+02
DAV:  10    -0.671564352030E+03    0.40143E+01   -0.11986E+02 11064   0.437E+01    0.674E+01
DAV:  11    -0.674466911027E+03   -0.29026E+01   -0.45738E+01 10140   0.237E+01    0.339E+01
DAV:  12    -0.671274377998E+03    0.31925E+01   -0.64654E+00 11408   0.136E+01    0.350E+01
DAV:  13    -0.667274625949E+03    0.39998E+01   -0.10785E+01 11392   0.288E+01    0.295E+01
DAV:  14    -0.666894367471E+03    0.38026E+00   -0.27741E+00  9906   0.639E+00    0.283E+01
DAV:  15    -0.667211242237E+03   -0.31687E+00   -0.39861E-01 12472   0.200E+00    0.283E+01
DAV:  16    -0.668221155175E+03   -0.10099E+01   -0.15597E+00 11696   0.490E+00    0.291E+01
DAV:  17    -0.667287947191E+03    0.93321E+00   -0.84290E-01 10968   0.340E+00    0.268E+01
DAV:  18    -0.666545567167E+03    0.74238E+00   -0.74336E+00 10328   0.118E+01    0.224E+01
DAV:  19    -0.667160966699E+03   -0.61540E+00   -0.29746E+00 10312   0.747E+00    0.183E+01
DAV:  20    -0.666192400355E+03    0.96857E+00   -0.27553E+00 10448   0.946E+00    0.150E+01
DAV:  21    -0.665614225178E+03    0.57818E+00   -0.97324E-01 10072   0.652E+00    0.123E+01
DAV:  22    -0.665526445108E+03    0.87780E-01   -0.16275E-01 11392   0.177E+00    0.114E+01
DAV:  23    -0.664973605294E+03    0.55284E+00   -0.46280E-01 10016   0.482E+00    0.898E+00
DAV:  24    -0.664791722651E+03    0.18188E+00   -0.33802E-01 12040   0.344E+00    0.792E+00
DAV:  25    -0.664635786938E+03    0.15594E+00   -0.24002E-01  9888   0.283E+00    0.644E+00
DAV:  26    -0.664499055576E+03    0.13673E+00   -0.11656E-01 10944   0.217E+00    0.496E+00
DAV:  27    -0.664409143379E+03    0.89912E-01   -0.17748E-01 12274   0.199E+00    0.337E+00
DAV:  28    -0.664538265096E+03   -0.12912E+00   -0.54370E-01 11944   0.257E+00    0.495E+00
DAV:  29    -0.664332358017E+03    0.20591E+00   -0.35465E-01 10678   0.338E+00    0.204E+00
DAV:  30    -0.664336509014E+03   -0.41510E-02   -0.51004E-02  9802   0.910E-01    0.174E+00
DAV:  31    -0.664339187778E+03   -0.26788E-02   -0.36002E-03 11572   0.269E-01    0.176E+00
DAV:  32    -0.664337396024E+03    0.17918E-02   -0.65892E-03 11232   0.434E-01    0.174E+00
DAV:  33    -0.664326702062E+03    0.10694E-01   -0.21231E-02 11000   0.766E-01    0.109E+00
DAV:  34    -0.664323506778E+03    0.31953E-02   -0.14328E-02 10808   0.740E-01    0.104E+00
DAV:  35    -0.664321778438E+03    0.17283E-02   -0.15498E-03 11824   0.169E-01    0.946E-01
DAV:  36    -0.664321059473E+03    0.71896E-03   -0.11117E-03 11528   0.150E-01    0.818E-01
DAV:  37    -0.664322173872E+03   -0.11144E-02   -0.53426E-03 10072   0.447E-01    0.838E-01
DAV:  38    -0.664320846381E+03    0.13275E-02   -0.13102E-03 11904   0.178E-01    0.678E-01
DAV:  39    -0.664318653697E+03    0.21927E-02   -0.37441E-03 12080   0.219E-01    0.459E-01
DAV:  40    -0.664319665940E+03   -0.10122E-02   -0.59099E-04 10216   0.124E-01    0.471E-01
DAV:  41    -0.664318693673E+03    0.97227E-03   -0.18765E-03 10480   0.232E-01    0.365E-01
DAV:  42    -0.664319030335E+03   -0.33666E-03   -0.45400E-04 10938   0.964E-02    0.343E-01
DAV:  43    -0.664318931105E+03    0.99230E-04   -0.37530E-05  8128   0.305E-02    0.335E-01
DAV:  44    -0.664319073739E+03   -0.14263E-03   -0.62967E-05  4472   0.413E-02    0.336E-01
DAV:  45    -0.664318611782E+03    0.46196E-03   -0.17839E-03 11096   0.164E-01    0.210E-01
DAV:  46    -0.664318752362E+03   -0.14058E-03   -0.18963E-04 10280   0.664E-02    0.224E-01
DAV:  47    -0.664318762296E+03   -0.99331E-05   -0.10728E-05  5504   0.195E-02    0.223E-01
DAV:  48    -0.664318759617E+03    0.26783E-05   -0.27456E-06  4316   0.118E-02
   1 F= -.66431876E+03 E0= -.66426992E+03  d E =-.976718E-01
```

Its density was then held while many empty bands were found on other meshes. ε₂ is the sum of the squared dipoles of all the vertical transitions at each energy, broadened by Gaussians of 0.2 eV, and ε₁ follows from it by the Kramers–Kronig relation. This treats electrons and holes as independent, so it has no excitons, no local fields and no transitions that need a phonon. These are the optical run's main settings.

```
ENCUT = 600
NBANDS = 213
ISMEAR = 0
SIGMA = 0.2
METAGGA = R2SCAN
LUSE_VDW = True
BPARAM = 11.95
CPARAM = 0.0093
ICHARG = 11
LOPTICS = True
OMEGAMAX = 120
NEDOS = 12001
CSHIFT = 0.01
```

#### Convergence

Bands cross the Fermi level, so there is no gap, and the free electrons screen light with a plasma energy ωp, which their velocities at the Fermi level set. The run has no spin. Magnetic order or a larger cell, which it doesn't allow, could open a gap. A run is complete up to its top band's lowest level, measured from the Fermi level, and VASP rounds the number of bands up to suit its processors.

On the 16×16×2 mesh VASP gives this tensor of ωp², in eV²:

```
 plasma frequency squared (from intraband transitions)
      42.061       0.000      -0.000
      -0.000      42.061       0.000
      -0.000       0.000       5.513
```

On the 17×17×2 mesh VASP gives this tensor of ωp², in eV²:

```
 plasma frequency squared (from intraband transitions)
      50.584      -0.000      -0.000
      -0.000      50.584      -0.000
      -0.000       0.000       5.223
```

On the 18×18×2 mesh VASP gives this tensor of ωp², in eV²:

```
 plasma frequency squared (from intraband transitions)
      49.801      -0.000      -0.000
      -0.000      49.801       0.000
      -0.000       0.000       5.737
```

| Mesh | Distinct points | Bands | Complete to (eV) | ωp² along x (eV²) | Along y | Along z |
| --- | --- | --- | --- | --- | --- | --- |
| 16×16×2 | 60 | 224 | 23.33 | 42.06 | 42.06 | 5.51 |
| 17×17×2 | 66 | 224 | 23.33 | 50.58 | 50.58 | 5.22 |
| 18×18×2 | 74 | 224 | 23.5 | 49.80 | 49.80 | 5.74 |

A metal's sums are rough, so the meshes are averaged. The free electrons add −ωp² / (ω (ω + iγ)) to the tensor, with an assumed damping γ of 0.1 eV. VASP's mean ωp² is 33.485 eV², whose root is 5.79 eV. That is rough, and its filling is smeared by 0.2 eV. The calculation of the carriers, which interpolates the bands to a far denser mesh, gave principal plasma energies of 2.385, 6.577 and 6.577 eV. Those are used from here on, along their own axes: 2.385 eV along (0.00, 0.00, 1.00), 6.577 eV along (1.00, 0.00, 0.00) and 6.577 eV along (0.00, 1.00, 0.00).

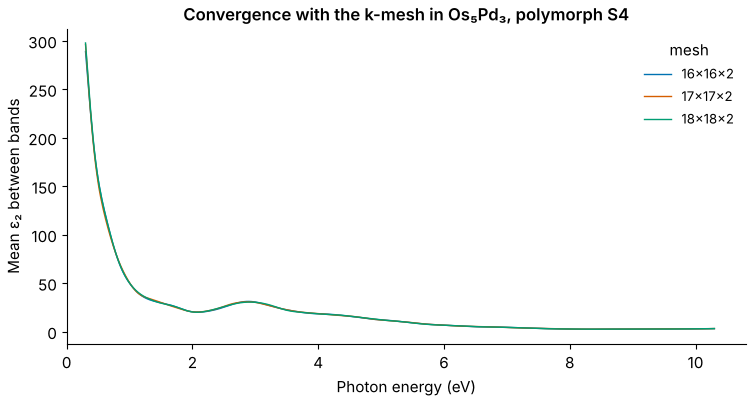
The mean ε₂ of transitions between bands on each k-mesh, as calculated, with no shift and no further smoothing.

#### The spectrum

 These are rows of VASP's imaginary part, every 0.1 eV and then every 0.5, on the 18×18×2 mesh, which has only the transitions between bands.

```
  frequency dependent IMAGINARY DIELECTRIC FUNCTION (independent particle, no local field effects) density-density
     E(ev)      X         Y         Z
    0.100000  180.752721  180.752721  423.363446
    0.200000  235.946639  235.946639  585.307284
    0.300000  191.487736  191.487736  510.522702
    0.400000  131.372797  131.372797  378.288627
    0.500000   91.759122   91.759122  288.422608
    0.600000   69.941253   69.941253  233.171425
    0.700000   56.580225   56.580225  183.836339
    0.800000   47.076611   47.076611  137.849745
    0.900000   39.982681   39.982681  103.526855
    1.000000   34.446426   34.446426   81.375756
    1.100000   30.205853   30.205853   67.252746
    1.200000   27.304361   27.304361   57.874686
    1.300000   25.427935   25.427935   51.146624
    1.400000   24.004513   24.004513   46.086324
    1.500000   22.827570   22.827570   42.423511
    1.600000   22.066144   22.066144   39.459776
    1.700000   21.527712   21.527712   35.798355
    1.800000   20.730055   20.730055   30.865926
    1.900000   19.739202   19.739202   25.875837
    2.000000   19.192615   19.192615   22.427140
    2.100000   19.497849   19.497849   20.999238
    2.200000   20.603558   20.603558   21.033089
    2.300000   22.336533   22.336533   21.719178
    2.400000   24.521210   24.521210   22.563405
    2.500000   26.878415   26.878415   23.545176
    2.600000   29.015965   29.015965   24.674589
    2.700000   30.757158   30.757158   25.610752
    2.800000   31.997060   31.997060   26.152861
    2.900000   32.451665   32.451665   26.444233
    3.000000   32.083454   32.083454   26.474783
    3.100000   31.079884   31.079884   26.029252
    3.200000   29.545539   29.545539   24.897037
    3.300000   27.603063   27.603063   22.963755
    3.400000   25.556679   25.556679   20.516340
    3.500000   23.887030   23.887030   18.254514
    3.600000   22.880445   22.880445   16.619294
    3.700000   22.308670   22.308670   15.554199
    3.800000   21.737811   21.737811   14.933420
    3.900000   21.014088   21.014088   14.652513
    4.000000   20.275335   20.275335   14.495813
    4.100000   19.669507   19.669507   14.325893
    4.200000   19.239955   19.239955   14.132862
    4.300000   18.901948   18.901948   13.824167
    4.400000   18.394805   18.394805   13.306242
    4.500000   17.494715   17.494715   12.748371
    4.600000   16.309224   16.309224   12.519811
    4.700000   15.122014   15.122014   12.730278
    4.800000   14.030013   14.030013   13.003454
    4.900000   12.942046   12.942046   12.982544
    5.000000   11.863202   11.863202   12.756755
    5.100000   10.937845   10.937845   12.590362
    5.200000   10.162938   10.162938   12.598645
    5.300000    9.373253    9.373253   12.616960
    5.400000    8.540677    8.540677   12.275871
    5.500000    7.830581    7.830581   11.359315
    5.600000    7.370043    7.370043   10.017555
    5.700000    7.124062    7.124062    8.643255
    5.800000    6.975478    6.975478    7.583913
    5.900000    6.829992    6.829992    6.890274
    6.000000    6.679280    6.679280    6.406783
    6.100000    6.531554    6.531554    6.028438
    6.200000    6.316822    6.316822    5.742963
    6.300000    5.968027    5.968027    5.537180
    6.400000    5.545239    5.545239    5.338236
    6.500000    5.202787    5.202787    5.087491
    6.600000    5.008145    5.008145    4.835495
    6.700000    4.880675    4.880675    4.656117
    6.800000    4.739914    4.739914    4.533956
    6.900000    4.591412    4.591412    4.411940
    7.000000    4.435580    4.435580    4.275371
    7.100000    4.221286    4.221286    4.126398
    7.200000    3.946240    3.946240    3.957460
    7.300000    3.687423    3.687423    3.762660
    7.400000    3.487133    3.487133    3.518969
    7.500000    3.308341    3.308341    3.237697
    7.600000    3.114242    3.114242    3.012224
    7.700000    2.925136    2.925136    2.909945
    7.800000    2.780035    2.780035    2.885074
    7.900000    2.681306    2.681306    2.851927
    8.000000    2.602096    2.602096    2.763656
    8.100000    2.527173    2.527173    2.627693
    8.200000    2.471528    2.471528    2.492421
    8.300000    2.468163    2.468163    2.414309
    8.400000    2.527009    2.527009    2.422048
    8.500000    2.597213    2.597213    2.488149
    8.600000    2.604713    2.604713    2.557790
    8.700000    2.544240    2.544240    2.600950
    8.800000    2.486512    2.486512    2.630283
    8.900000    2.478170    2.478170    2.681652
    9.000000    2.510608    2.510608    2.748412
    9.100000    2.562817    2.562817    2.791267
    9.200000    2.589536    2.589536    2.828160
    9.300000    2.554733    2.554733    2.881250
    9.400000    2.503705    2.503705    2.906718
    9.500000    2.501921    2.501921    2.895840
    9.600000    2.557633    2.557633    2.891752
    9.700000    2.649756    2.649756    2.900564
    9.800000    2.742890    2.742890    2.924514
    9.900000    2.791552    2.791552    2.968279
   10.000000    2.803329    2.803329    2.984385
   10.100000    2.845570    2.845570    2.957237
   10.200000    2.956513    2.956513    2.964810
   10.300000    3.100556    3.100556    3.053762
   10.500000    3.245045    3.245045    3.177049
   11.000000    3.112104    3.112104    3.190733
   11.500000    3.413521    3.413521    3.409420
   12.000000    2.926215    2.926215    3.402189
   12.500000    2.647303    2.647303    2.728899
   13.000000    2.462785    2.462785    2.775542
   13.500000    2.340872    2.340872    2.508445
   14.000000    2.293869    2.293869    2.614797
   14.500000    2.375007    2.375007    2.523015
   15.000000    2.250811    2.250811    2.643484
   15.500000    2.177140    2.177140    2.587870
   16.000000    2.052375    2.052375    2.512807
   16.500000    2.172536    2.172536    2.860428
   17.000000    2.745237    2.745237    3.021335
   17.500000    3.283715    3.283715    3.462116
   18.000000    3.596965    3.596965    3.173772
   18.500000    3.848282    3.848282    3.267991
   19.000000    4.010547    4.010547    3.234903
   19.500000    3.870463    3.870463    3.600367
   20.000000    3.527383    3.527383    3.289293
   20.500000    3.096978    3.096978    2.841472
   21.000000    2.599020    2.599020    2.524912
   21.500000    2.197118    2.197118    2.399023
   22.000000    2.036158    2.036158    2.243299
   22.500000    1.777100    1.777100    2.050102
   23.000000    1.640010    1.640010    1.677740
```

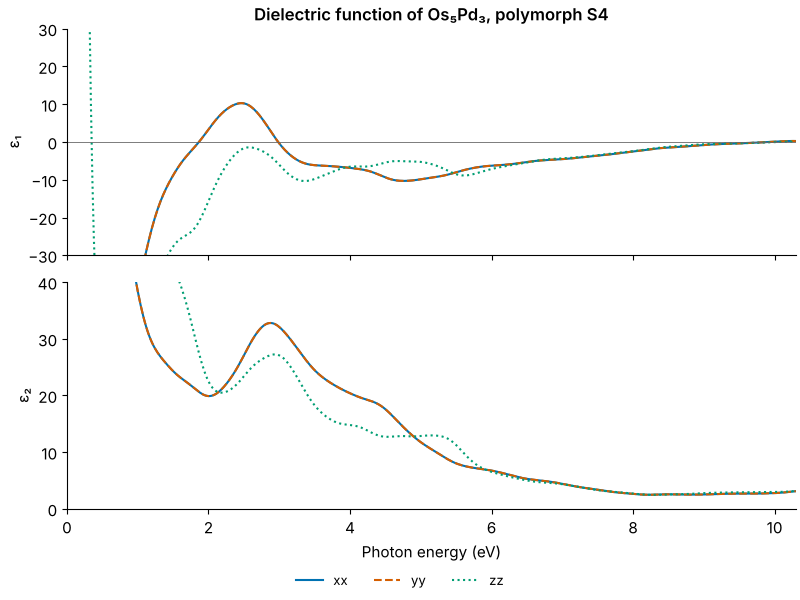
The real (top) and imaginary (bottom) diagonal parts of the dielectric tensor from independent transitions in r²SCAN+rVV10, with the free electrons' term. It is drawn from 0.1 eV, with the scales cut.

The table gives the tensor that results, in the axes above, each value as a mean over 0.02 eV. The complex index is n + ik = √ε, the absorption coefficient is α = 4πk/λ, and the reflectance face on is |(√ε − 1)/(√ε + 1)|². In the table n, k and α are those of the mean of the tensor's diagonal, and R is the mean over its three principal polarisations.

| Energy (eV) | ε₁ xx | ε₁ yy | ε₁ zz | ε₂ xx | ε₂ yy | ε₂ zz | n | k | α (1/µm) | R (%) |
| --- | --- | --- | --- | --- | --- | --- | --- | --- | --- | --- |
| 0.2 | -725.55 | -725.55 | 278.46 | 661.59 | 661.59 | 638.64 | 13.619 | 24.008 | 48.67 | 93.0 |
| 0.3 | -396.22 | -396.22 | 61.90 | 328.53 | 328.53 | 533.13 | 10.535 | 18.828 | 57.25 | 92.1 |
| 0.4 | -253.60 | -253.60 | -36.61 | 189.87 | 189.87 | 391.55 | 8.164 | 15.745 | 63.84 | 91.2 |
| 0.5 | -170.14 | -170.14 | -62.16 | 122.75 | 122.75 | 294.29 | 6.719 | 13.390 | 67.86 | 90.1 |
| 0.6 | -119.39 | -119.39 | -75.28 | 88.71 | 88.71 | 234.56 | 5.831 | 11.776 | 71.62 | 88.9 |
| 0.7 | -87.74 | -87.74 | -85.97 | 68.73 | 68.73 | 183.89 | 5.047 | 10.612 | 75.29 | 87.7 |
| 0.8 | -66.57 | -66.57 | -84.95 | 55.41 | 55.41 | 138.48 | 4.343 | 9.569 | 77.58 | 86.3 |
| 0.9 | -51.56 | -51.56 | -74.91 | 45.81 | 45.81 | 105.14 | 3.815 | 8.596 | 78.41 | 84.7 |
| 1.0 | -40.10 | -40.10 | -63.33 | 38.43 | 38.43 | 82.76 | 3.443 | 7.726 | 78.31 | 82.8 |
| 1.1 | -30.65 | -30.65 | -52.41 | 32.95 | 32.95 | 67.45 | 3.203 | 6.940 | 77.37 | 80.4 |
| 1.2 | -22.85 | -22.85 | -42.85 | 29.37 | 29.37 | 57.58 | 3.099 | 6.255 | 76.08 | 77.3 |
| 1.3 | -16.83 | -16.83 | -35.73 | 27.20 | 27.20 | 51.41 | 3.086 | 5.714 | 75.29 | 74.0 |
| 1.4 | -12.36 | -12.36 | -30.93 | 25.65 | 25.65 | 46.90 | 3.088 | 5.300 | 75.20 | 71.1 |
| 1.5 | -8.85 | -8.85 | -27.67 | 24.30 | 24.30 | 43.14 | 3.081 | 4.962 | 75.44 | 68.5 |
| 1.6 | -5.92 | -5.92 | -25.69 | 23.19 | 23.19 | 39.67 | 3.064 | 4.680 | 75.89 | 66.1 |
| 1.7 | -3.53 | -3.53 | -24.53 | 22.26 | 22.26 | 35.63 | 3.015 | 4.430 | 76.32 | 64.2 |
| 1.8 | -1.43 | -1.43 | -22.92 | 21.27 | 21.27 | 30.73 | 2.941 | 4.153 | 75.76 | 62.4 |
| 1.9 | 0.81 | 0.81 | -19.87 | 20.33 | 20.33 | 25.92 | 2.909 | 3.814 | 73.45 | 60.1 |
| 2.0 | 3.31 | 3.31 | -15.67 | 19.88 | 19.88 | 22.49 | 2.996 | 3.463 | 70.20 | 57.7 |
| 2.1 | 5.74 | 5.74 | -11.38 | 20.23 | 20.23 | 20.83 | 3.199 | 3.193 | 67.97 | 55.6 |
| 2.2 | 7.76 | 7.76 | -7.76 | 21.28 | 21.28 | 20.49 | 3.447 | 3.049 | 67.98 | 54.4 |
| 2.3 | 9.22 | 9.22 | -4.93 | 22.82 | 22.82 | 20.95 | 3.684 | 3.012 | 70.22 | 54.0 |
| 2.4 | 10.09 | 10.09 | -2.87 | 24.76 | 24.76 | 21.96 | 3.891 | 3.061 | 74.47 | 54.4 |
| 2.5 | 10.22 | 10.22 | -1.68 | 27.05 | 27.05 | 23.37 | 4.051 | 3.187 | 80.76 | 55.4 |
| 2.6 | 9.34 | 9.34 | -1.45 | 29.39 | 29.39 | 24.80 | 4.135 | 3.369 | 88.78 | 56.8 |
| 2.7 | 7.53 | 7.53 | -1.91 | 31.30 | 31.30 | 25.91 | 4.136 | 3.567 | 97.61 | 58.1 |
| 2.8 | 5.05 | 5.05 | -2.81 | 32.49 | 32.49 | 26.69 | 4.068 | 3.757 | 106.61 | 59.4 |
| 2.9 | 2.26 | 2.26 | -4.19 | 32.75 | 32.75 | 27.19 | 3.938 | 3.924 | 115.32 | 60.7 |
| 3.0 | -0.38 | -0.38 | -6.04 | 32.08 | 32.08 | 27.07 | 3.757 | 4.047 | 123.06 | 61.7 |
| 3.1 | -2.51 | -2.51 | -7.96 | 30.79 | 30.79 | 26.05 | 3.550 | 4.115 | 129.28 | 62.5 |
| 3.2 | -4.11 | -4.11 | -9.43 | 29.22 | 29.22 | 24.29 | 3.340 | 4.128 | 133.88 | 63.0 |
| 3.3 | -5.22 | -5.22 | -10.22 | 27.53 | 27.53 | 22.17 | 3.143 | 4.095 | 136.96 | 63.3 |
| 3.4 | -5.87 | -5.87 | -10.29 | 25.88 | 25.88 | 20.04 | 2.974 | 4.023 | 138.65 | 63.2 |
| 3.5 | -6.15 | -6.15 | -9.80 | 24.46 | 24.46 | 18.25 | 2.846 | 3.933 | 139.51 | 62.8 |
| 3.6 | -6.26 | -6.26 | -9.07 | 23.32 | 23.32 | 16.92 | 2.755 | 3.846 | 140.33 | 62.2 |
| 3.7 | -6.37 | -6.37 | -8.31 | 22.42 | 22.42 | 15.95 | 2.686 | 3.772 | 141.46 | 61.7 |
| 3.8 | -6.50 | -6.50 | -7.55 | 21.65 | 21.65 | 15.28 | 2.631 | 3.711 | 142.94 | 61.2 |
| 3.9 | -6.66 | -6.66 | -6.91 | 20.98 | 20.98 | 14.93 | 2.587 | 3.665 | 144.89 | 60.8 |
| 4.0 | -6.86 | -6.86 | -6.55 | 20.38 | 20.38 | 14.77 | 2.545 | 3.637 | 147.46 | 60.6 |
| 4.1 | -7.09 | -7.09 | -6.49 | 19.84 | 19.84 | 14.56 | 2.496 | 3.622 | 150.53 | 60.6 |
| 4.2 | -7.40 | -7.40 | -6.52 | 19.39 | 19.39 | 14.09 | 2.439 | 3.613 | 153.81 | 60.8 |
| 4.3 | -7.88 | -7.88 | -6.37 | 19.00 | 19.00 | 13.46 | 2.376 | 3.609 | 157.29 | 61.0 |
| 4.4 | -8.61 | -8.61 | -5.95 | 18.45 | 18.45 | 12.93 | 2.301 | 3.608 | 160.91 | 61.3 |
| 4.5 | -9.39 | -9.39 | -5.45 | 17.56 | 17.56 | 12.70 | 2.213 | 3.602 | 164.29 | 61.6 |
| 4.6 | -9.99 | -9.99 | -5.12 | 16.38 | 16.38 | 12.74 | 2.116 | 3.584 | 167.08 | 62.0 |
| 4.7 | -10.27 | -10.27 | -5.06 | 15.09 | 15.09 | 12.83 | 2.019 | 3.551 | 169.15 | 62.4 |
| 4.8 | -10.29 | -10.29 | -5.13 | 13.85 | 13.85 | 12.81 | 1.926 | 3.505 | 170.50 | 62.7 |
| 4.9 | -10.14 | -10.14 | -5.16 | 12.73 | 12.73 | 12.76 | 1.847 | 3.449 | 171.28 | 62.9 |
| 5.0 | -9.88 | -9.88 | -5.28 | 11.74 | 11.74 | 12.83 | 1.783 | 3.395 | 172.06 | 63.0 |
| 5.1 | -9.58 | -9.58 | -5.61 | 10.90 | 10.90 | 12.93 | 1.726 | 3.353 | 173.31 | 63.3 |
| 5.2 | -9.30 | -9.30 | -6.15 | 10.12 | 10.12 | 12.92 | 1.665 | 3.320 | 174.97 | 63.7 |
| 5.3 | -8.99 | -8.99 | -6.87 | 9.34 | 9.34 | 12.76 | 1.593 | 3.289 | 176.70 | 64.2 |
| 5.4 | -8.56 | -8.56 | -7.76 | 8.60 | 8.60 | 12.24 | 1.509 | 3.252 | 177.96 | 64.7 |
| 5.5 | -8.03 | -8.03 | -8.54 | 8.00 | 8.00 | 11.24 | 1.420 | 3.197 | 178.19 | 64.9 |
| 5.6 | -7.50 | -7.50 | -8.87 | 7.59 | 7.59 | 9.92 | 1.340 | 3.123 | 177.25 | 64.8 |
| 5.7 | -7.05 | -7.05 | -8.70 | 7.32 | 7.32 | 8.65 | 1.277 | 3.038 | 175.53 | 64.5 |
| 5.8 | -6.70 | -6.70 | -8.23 | 7.11 | 7.11 | 7.66 | 1.234 | 2.955 | 173.69 | 63.9 |
| 5.9 | -6.44 | -6.44 | -7.67 | 6.94 | 6.94 | 6.98 | 1.206 | 2.882 | 172.35 | 63.3 |
| 6.0 | -6.28 | -6.28 | -7.17 | 6.74 | 6.74 | 6.50 | 1.179 | 2.823 | 171.67 | 62.9 |
| 6.1 | -6.16 | -6.16 | -6.75 | 6.47 | 6.47 | 6.14 | 1.148 | 2.770 | 171.28 | 62.6 |
| 6.2 | -6.02 | -6.02 | -6.39 | 6.15 | 6.15 | 5.81 | 1.112 | 2.716 | 170.69 | 62.4 |
| 6.3 | -5.83 | -5.83 | -6.06 | 5.82 | 5.82 | 5.51 | 1.076 | 2.657 | 169.68 | 62.2 |
| 6.4 | -5.58 | -5.58 | -5.74 | 5.52 | 5.52 | 5.23 | 1.045 | 2.594 | 168.25 | 61.7 |
| 6.5 | -5.31 | -5.31 | -5.43 | 5.27 | 5.27 | 4.99 | 1.024 | 2.529 | 166.61 | 61.0 |
| 6.6 | -5.06 | -5.06 | -5.10 | 5.11 | 5.11 | 4.79 | 1.013 | 2.470 | 165.24 | 60.1 |
| 6.7 | -4.89 | -4.89 | -4.81 | 4.98 | 4.98 | 4.66 | 1.005 | 2.423 | 164.52 | 59.4 |
| 6.8 | -4.76 | -4.76 | -4.59 | 4.82 | 4.82 | 4.58 | 0.993 | 2.385 | 164.40 | 58.9 |
| 6.9 | -4.66 | -4.66 | -4.45 | 4.63 | 4.63 | 4.48 | 0.973 | 2.352 | 164.51 | 58.7 |
| 7.0 | -4.54 | -4.54 | -4.34 | 4.40 | 4.40 | 4.33 | 0.944 | 2.317 | 164.39 | 58.7 |
| 7.1 | -4.40 | -4.40 | -4.23 | 4.15 | 4.15 | 4.12 | 0.910 | 2.274 | 163.64 | 58.7 |
| 7.2 | -4.21 | -4.21 | -4.08 | 3.91 | 3.91 | 3.90 | 0.879 | 2.223 | 162.24 | 58.5 |
| 7.3 | -4.01 | -4.01 | -3.91 | 3.71 | 3.71 | 3.69 | 0.854 | 2.170 | 160.54 | 58.1 |
| 7.4 | -3.83 | -3.83 | -3.72 | 3.53 | 3.53 | 3.48 | 0.830 | 2.117 | 158.77 | 57.6 |
| 7.5 | -3.65 | -3.65 | -3.50 | 3.35 | 3.35 | 3.28 | 0.806 | 2.061 | 156.70 | 57.1 |
| 7.6 | -3.45 | -3.45 | -3.26 | 3.15 | 3.15 | 3.12 | 0.786 | 2.000 | 154.09 | 56.3 |
| 7.7 | -3.22 | -3.22 | -3.03 | 2.98 | 2.98 | 3.02 | 0.772 | 1.937 | 151.20 | 55.2 |
| 7.8 | -2.99 | -2.99 | -2.84 | 2.84 | 2.84 | 2.91 | 0.764 | 1.876 | 148.34 | 53.9 |
| 7.9 | -2.76 | -2.76 | -2.65 | 2.73 | 2.73 | 2.79 | 0.757 | 1.816 | 145.41 | 52.6 |
| 8.0 | -2.54 | -2.54 | -2.44 | 2.62 | 2.62 | 2.67 | 0.751 | 1.752 | 142.08 | 51.0 |
| 8.1 | -2.29 | -2.29 | -2.21 | 2.52 | 2.52 | 2.56 | 0.752 | 1.683 | 138.16 | 49.0 |
| 8.2 | -2.03 | -2.03 | -1.96 | 2.47 | 2.47 | 2.47 | 0.767 | 1.611 | 133.89 | 46.3 |
| 8.3 | -1.79 | -1.79 | -1.69 | 2.48 | 2.48 | 2.45 | 0.798 | 1.547 | 130.16 | 43.3 |
| 8.4 | -1.61 | -1.61 | -1.45 | 2.52 | 2.52 | 2.48 | 0.835 | 1.502 | 127.88 | 40.6 |
| 8.5 | -1.49 | -1.49 | -1.28 | 2.54 | 2.54 | 2.53 | 0.864 | 1.470 | 126.67 | 38.7 |
| 8.6 | -1.37 | -1.37 | -1.13 | 2.53 | 2.53 | 2.56 | 0.883 | 1.439 | 125.39 | 37.1 |
| 8.7 | -1.24 | -1.24 | -0.98 | 2.51 | 2.51 | 2.58 | 0.902 | 1.402 | 123.61 | 35.4 |
| 8.8 | -1.09 | -1.09 | -0.83 | 2.49 | 2.49 | 2.62 | 0.928 | 1.365 | 121.75 | 33.5 |
| 8.9 | -0.94 | -0.94 | -0.70 | 2.49 | 2.49 | 2.69 | 0.959 | 1.334 | 120.37 | 31.8 |
| 9.0 | -0.81 | -0.81 | -0.61 | 2.51 | 2.51 | 2.76 | 0.990 | 1.311 | 119.59 | 30.4 |
| 9.1 | -0.68 | -0.68 | -0.55 | 2.55 | 2.55 | 2.80 | 1.019 | 1.294 | 119.31 | 29.2 |
| 9.2 | -0.58 | -0.58 | -0.48 | 2.59 | 2.59 | 2.84 | 1.045 | 1.281 | 119.42 | 28.3 |
| 9.3 | -0.50 | -0.50 | -0.43 | 2.63 | 2.63 | 2.87 | 1.066 | 1.271 | 119.77 | 27.5 |
| 9.4 | -0.44 | -0.44 | -0.38 | 2.66 | 2.66 | 2.88 | 1.084 | 1.261 | 120.15 | 26.9 |
| 9.5 | -0.38 | -0.38 | -0.32 | 2.67 | 2.67 | 2.90 | 1.098 | 1.250 | 120.36 | 26.4 |
| 9.6 | -0.31 | -0.31 | -0.27 | 2.66 | 2.66 | 2.92 | 1.111 | 1.237 | 120.33 | 25.8 |
| 9.7 | -0.21 | -0.21 | -0.24 | 2.66 | 2.66 | 2.93 | 1.126 | 1.220 | 119.97 | 25.0 |
| 9.8 | -0.11 | -0.11 | -0.18 | 2.68 | 2.68 | 2.92 | 1.146 | 1.204 | 119.55 | 24.3 |
| 9.9 | -0.02 | -0.02 | -0.11 | 2.72 | 2.72 | 2.92 | 1.170 | 1.190 | 119.44 | 23.6 |
| 10.0 | 0.08 | 0.08 | -0.04 | 2.76 | 2.76 | 2.95 | 1.196 | 1.180 | 119.61 | 23.0 |
| 10.1 | 0.18 | 0.18 | 0.03 | 2.84 | 2.84 | 2.98 | 1.228 | 1.175 | 120.24 | 22.6 |
| 10.2 | 0.25 | 0.25 | 0.09 | 2.96 | 2.96 | 3.04 | 1.263 | 1.183 | 122.26 | 22.5 |
| 10.5 | 0.10 | 0.10 | -0.01 | 3.23 | 3.23 | 3.15 | 1.278 | 1.253 | 133.38 | 24.4 |
| 11.0 | 0.14 | 0.14 | 0.32 | 3.14 | 3.14 | 3.12 | 1.292 | 1.212 | 135.18 | 23.1 |
| 11.5 | -0.22 | -0.22 | -0.02 | 3.47 | 3.47 | 3.48 | 1.288 | 1.347 | 157.02 | 26.9 |
| 12.0 | -0.43 | -0.43 | -0.19 | 2.87 | 2.87 | 3.29 | 1.157 | 1.300 | 158.15 | 27.1 |
| 12.5 | -0.23 | -0.23 | -0.24 | 2.69 | 2.69 | 2.82 | 1.119 | 1.220 | 154.60 | 25.1 |
| 13.0 | -0.10 | -0.10 | 0.03 | 2.40 | 2.40 | 2.71 | 1.106 | 1.132 | 149.11 | 22.6 |
| 13.5 | 0.14 | 0.14 | 0.02 | 2.35 | 2.35 | 2.57 | 1.125 | 1.079 | 147.58 | 20.7 |
| 14.0 | 0.29 | 0.29 | 0.27 | 2.34 | 2.34 | 2.62 | 1.169 | 1.040 | 147.55 | 19.2 |
| 14.5 | 0.31 | 0.31 | 0.42 | 2.32 | 2.32 | 2.50 | 1.174 | 1.014 | 149.08 | 18.4 |
| 15.0 | 0.46 | 0.46 | 0.46 | 2.27 | 2.27 | 2.69 | 1.207 | 0.998 | 151.78 | 17.7 |
| 15.5 | 0.50 | 0.50 | 0.32 | 2.19 | 2.19 | 2.58 | 1.185 | 0.980 | 154.02 | 17.3 |
| 16.0 | 0.79 | 0.79 | 0.81 | 2.08 | 2.08 | 2.50 | 1.255 | 0.883 | 143.27 | 14.4 |
| 16.5 | 1.19 | 1.19 | 0.87 | 2.14 | 2.14 | 2.85 | 1.360 | 0.874 | 146.18 | 14.1 |
| 17.0 | 1.55 | 1.55 | 0.64 | 2.74 | 2.74 | 3.10 | 1.477 | 0.968 | 166.72 | 16.8 |
| 17.5 | 1.25 | 1.25 | 0.40 | 3.29 | 3.29 | 3.32 | 1.484 | 1.112 | 197.25 | 20.1 |
| 18.0 | 0.89 | 0.89 | 0.18 | 3.62 | 3.62 | 3.31 | 1.455 | 1.210 | 220.74 | 22.5 |
| 18.5 | 0.50 | 0.50 | -0.03 | 3.88 | 3.88 | 3.23 | 1.414 | 1.295 | 242.74 | 24.8 |
| 19.0 | 0.06 | 0.06 | -0.06 | 3.95 | 3.95 | 3.27 | 1.368 | 1.360 | 261.89 | 26.6 |
| 19.5 | -0.54 | -0.54 | -0.34 | 3.87 | 3.87 | 3.54 | 1.287 | 1.459 | 288.43 | 30.0 |
| 20.0 | -1.11 | -1.11 | -0.92 | 3.52 | 3.52 | 3.29 | 1.130 | 1.524 | 308.92 | 34.1 |
| 20.5 | -1.33 | -1.33 | -1.20 | 3.07 | 3.07 | 2.86 | 0.993 | 1.508 | 313.35 | 36.4 |
| 21.0 | -1.48 | -1.48 | -1.13 | 2.62 | 2.62 | 2.50 | 0.882 | 1.463 | 311.33 | 37.9 |
| 21.5 | -1.39 | -1.39 | -1.22 | 2.19 | 2.19 | 2.41 | 0.805 | 1.406 | 306.46 | 38.6 |
| 22.0 | -1.31 | -1.31 | -1.28 | 2.04 | 2.04 | 2.27 | 0.770 | 1.376 | 306.76 | 38.8 |
| 22.5 | -1.27 | -1.27 | -1.38 | 1.78 | 1.78 | 2.06 | 0.699 | 1.340 | 305.54 | 40.3 |
| 23.0 | -1.19 | -1.19 | -1.50 | 1.62 | 1.62 | 1.67 | 0.630 | 1.300 | 303.08 | 42.0 |

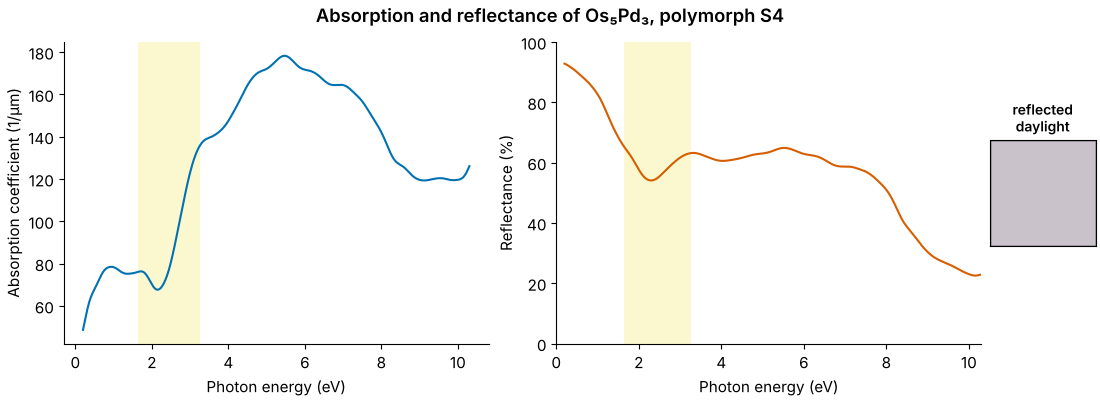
The absorption coefficient of the mean permittivity (left), and the reflectance face on as a mean over polarisations, smoothed by 0.05 eV (middle). Yellow marks the visible range. The square is the colour of reflected daylight.

Reflected daylight has the CIELAB coordinates L* 79, a* 4, b* -3, which is light grey.

These are the most prominent peaks of the mean ε₂ between bands below 10 eV, after smoothing by 0.1 eV.

| Energy (eV) | ε₂ |
| --- | --- |
| 2.90 | 30.38 |

#### Energy loss and films

A fast electron loses energy in proportion to −Im(1/ε), which peaks at a plasmon, where ε₁ passes through zero. A peak at which ε₁ stays far from zero comes from transitions between bands, and the main plasmon can lie above the range shown. Local fields, which are left out, move such peaks.

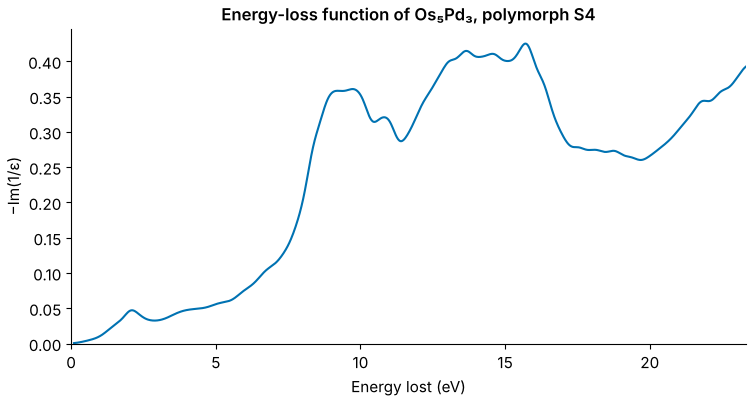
The loss function of the mean permittivity, as fast electrons would see it at small angles, smoothed by 0.1 eV.

| Peak (eV) | −Im(1/ε) | ε₁ there | ε₂ there |
| --- | --- | --- | --- |
| 9.72 | 0.36 | -0.20 | 2.75 |
| 15.70 | 0.43 | 0.53 | 2.20 |

A free-standing film of thickness d passes the share |(1 − r²) e^(iδ) / (1 − r² e^(2iδ))|² of the light, with r = (√ε − 1)/(√ε + 1) and δ = 2π √ε d/λ. The table gives it in %, for the mean permittivity.

| Wavelength (nm) | 5 nm | 20 nm | 50 nm |
| --- | --- | --- | --- |
| 193 | 41.2 | 3.6 | 0.0 |
| 248 | 27.7 | 2.0 | 0.0 |
| 355 | 23.9 | 2.4 | 0.0 |
| 405 | 21.2 | 2.4 | 0.1 |
| 486 | 28.5 | 5.1 | 0.5 |
| 589 | 41.8 | 9.5 | 1.4 |
| 656 | 41.7 | 8.7 | 1.0 |
| 1064 | 35.6 | 5.6 | 0.5 |
| 1550 | 25.1 | 3.0 | 0.2 |
| 2500 | 18.6 | 2.1 | 0.2 |

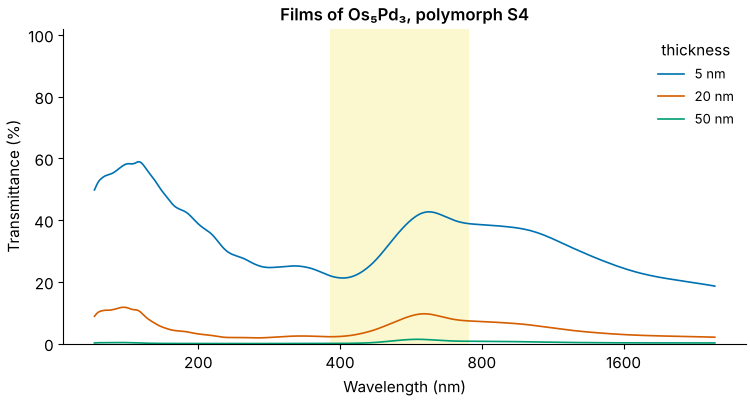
The transmittance of free-standing films of fine grains. Yellow marks the visible range.

#### Error bars

Each value was found again on each mesh alone. Its error bar is their standard deviation. The meshes are close to each other, and all have the same count along a₃, so that covers only part of the sampling's error, and not the smearing, the functional or the assumed damping. Every mesh has the carriers' plasma energies, whose own error is left out.

|  | Value | 16×16×2 | 17×17×2 | 18×18×2 | ± |
| --- | --- | --- | --- | --- | --- |
| Plasma edge along x, where ε₁ first rises through zero (eV) | 1.87 | 1.86 | 1.85 | 1.88 | 0.02 |
| Plasma edge along y, where ε₁ first rises through zero (eV) | 1.87 | 1.86 | 1.85 | 1.88 | 0.02 |
| Reflectance at 193 nm (%) | 61.5 | 62.2 | 60.7 | 61.8 | 0.8 |
| Reflectance at 450 nm (%) | 58.9 | 58.7 | 59.1 | 58.8 | 0.2 |
| Reflectance at 589 nm (%) | 55.5 | 55.8 | 55.5 | 55.3 | 0.3 |
| Reflectance at 1550 nm (%) | 86.3 | 86.4 | 86.1 | 86.4 | 0.2 |

#### Limits

n, k, α, the loss function and the films use the plain mean of ε, which is rough wherever ε₁ has unlike signs along the axes.



Further known sources of error: the limited number of empty bands.

## Fermi surface and conduction of Os5Pd3 (S4)

The bands are VASP's, in r²SCAN, with a Hubbard U where the polymorph has one.

The values are those of state S4, which stands for the polymorph.

The cell, in Å, is the one relaxed in r²SCAN+rVV10, with 16 atoms. Tensors are in its Cartesian frame.

```
    2.7336     0.0000     0.0000
   -1.3668     2.3673     0.0000
    0.0000     0.0000    35.2284
```

The density was found in r²SCAN without spin polarisation or U, in VASP, with plane waves to 500 eV on a 13×13×2 mesh. The density didn't settle in a first try, of 100 steps. The levels were then calculated on a 28×28×4 mesh, at 305 distinct points, and BoltzTraP2's Fourier series carried them to a 225×225×15 one. The series was made smooth as if the cell were 22 Å long, since the dispersion along a longer one would fade between the calculated points. These are the levels of the 8 bands that come nearest to the Fermi level, in eV from VASP's value of it, at the 120 points where one is nearest.

| k | Band 125 | Band 128 | Band 129 | Band 130 | Band 137 | Band 141 | Band 144 | Band 145 |
| --- | --- | --- | --- | --- | --- | --- | --- | --- |
| (0.143, 0.036, 0.25) | −2.091 | −1.933 | −1.842 | −1.784 | −1.008 | −0.549 | −0.113 | 0.000 |
| (0.464, 0.179, 0.25) | −0.625 | −0.172 | −0.046 | 0.000 | 1.553 | 2.277 | 2.607 | 3.398 |
| (0.214, 0.071, 0.5) | −1.520 | −1.203 | −1.147 | −1.059 | −0.406 | 0.000 | 0.390 | 0.633 |
| (0.5, 0.036, 0.25) | −0.001 | 0.157 | 0.351 | 0.724 | 2.186 | 2.434 | 2.555 | 2.600 |
| (−0.107, 0.036, 0.25) | −2.099 | −1.747 | −1.694 | −1.639 | −1.092 | −0.663 | −0.262 | 0.001 |
| (0.286, 0.179, 0.25) | −0.900 | −0.332 | −0.167 | −0.001 | 1.455 | 2.066 | 2.359 | 2.545 |
| (0.107, 0, 0) | −2.069 | −1.875 | −1.733 | −1.706 | −1.129 | −0.529 | −0.270 | −0.002 |
| (0.071, 0.071, 0) | −2.179 | −1.946 | −1.875 | −1.696 | −1.101 | −0.576 | −0.233 | −0.002 |
| (−0.107, 0, 0.25) | −2.074 | −1.835 | −1.714 | −1.711 | −1.179 | −0.668 | −0.267 | −0.002 |
| (0.286, 0.25, 0.25) | −0.931 | −0.308 | −0.152 | 0.002 | 1.402 | 2.296 | 2.623 | 3.460 |
| (0.071, 0.036, 0.25) | −2.077 | −1.779 | −1.724 | −1.635 | −1.036 | −0.650 | −0.264 | 0.003 |
| (0.5, 0.143, 0.25) | −0.607 | −0.116 | −0.003 | 0.039 | 1.609 | 2.210 | 2.612 | 2.653 |
| (0.429, 0.179, 0.25) | −0.454 | −0.132 | −0.042 | 0.003 | 1.572 | 2.231 | 2.471 | 4.068 |
| (0.179, 0.107, 0.5) | −1.570 | −1.275 | −1.227 | −1.164 | −0.442 | −0.003 | 0.387 | 0.598 |
| (0.143, 0.143, 0.5) | −1.564 | −1.348 | −1.252 | −1.181 | −0.450 | −0.003 | 0.386 | 0.589 |
| (0.429, 0.143, 0.5) | −0.312 | 0.003 | 0.031 | 0.163 | 1.804 | 2.253 | 2.537 | 3.682 |
| (0.286, 0.214, 0) | −0.950 | −0.313 | −0.096 | 0.004 | 1.458 | 2.247 | 2.689 | 2.736 |
| (0.25, 0.25, 0) | −1.025 | −0.341 | −0.101 | −0.004 | 1.434 | 2.259 | 2.697 | 2.747 |
| (0.107, 0, 0.25) | −2.075 | −1.919 | −1.772 | −1.681 | −1.087 | −0.594 | −0.261 | −0.004 |
| (0.464, 0.036, 0.25) | 0.004 | 0.152 | 0.345 | 0.708 | 2.190 | 2.448 | 2.553 | 2.596 |
| (−0.321, 0.036, 0.25) | −1.126 | −0.874 | −0.743 | −0.699 | −0.004 | 0.463 | 0.776 | 0.932 |
| (−0.214, 0.071, 0.25) | −1.946 | −1.817 | −1.713 | −1.693 | −0.962 | −0.477 | 0.004 | 0.169 |
| (0.321, 0.143, 0.25) | −0.725 | −0.210 | −0.144 | 0.004 | 1.458 | 2.009 | 2.306 | 2.502 |
| (0.107, 0, 0.5) | −2.079 | −1.870 | −1.762 | −1.685 | −1.106 | −0.651 | −0.223 | −0.004 |
| (0.071, 0.071, 0.25) | −2.172 | −1.936 | −1.866 | −1.704 | −1.069 | −0.630 | −0.208 | −0.005 |
| (0.214, 0.036, 0) | −1.698 | −1.445 | −1.394 | −1.289 | −0.644 | −0.248 | 0.172 | 0.219 |
| (0.286, 0.036, 0) | −1.089 | −0.888 | −0.727 | −0.670 | 0.006 | 0.474 | 0.726 | 0.813 |
| (0.429, 0.107, 0) | −0.213 | 0.006 | 0.197 | 0.368 | 1.974 | 2.261 | 2.591 | 3.096 |
| (0.071, 0, 0.25) | −1.944 | −1.685 | −1.647 | −1.571 | −1.005 | −0.653 | −0.277 | 0.006 |
| (0.5, 0.107, 0.25) | −0.345 | 0.006 | 0.124 | 0.228 | 1.766 | 2.241 | 2.541 | 2.605 |
| (−0.429, 0.107, 0.25) | −0.812 | −0.280 | −0.198 | −0.136 | 1.181 | 1.585 | 2.027 | 2.254 |
| (0.429, 0.214, 0.25) | −0.623 | −0.227 | −0.136 | −0.080 | 1.457 | 2.212 | 2.429 | 4.216 |
| (0.464, 0.25, 0.25) | −0.935 | −0.320 | −0.138 | −0.006 | 1.402 | 2.296 | 2.623 | 3.459 |
| (0.357, 0.071, 0.5) | −0.530 | −0.212 | −0.066 | −0.006 | 1.352 | 1.650 | 1.956 | 2.235 |
| (0.286, 0.179, 0.5) | −0.935 | −0.343 | −0.182 | −0.006 | 1.453 | 2.071 | 2.280 | 2.529 |
| (0.036, 0.036, 0) | −1.906 | −1.650 | −1.605 | −1.557 | −0.985 | −0.610 | −0.287 | 0.007 |
| (−0.286, 0, 0.25) | −1.250 | −1.063 | −0.994 | −0.887 | −0.202 | 0.075 | 0.519 | 0.746 |
| (0.179, 0.036, 0.25) | −1.935 | −1.721 | −1.688 | −1.613 | −0.890 | −0.447 | −0.007 | 0.121 |
| (0.357, 0.036, 0.25) | −0.506 | −0.343 | −0.193 | −0.115 | 1.096 | 1.400 | 1.633 | 1.744 |
| (0.5, 0.179, 0.25) | −0.827 | −0.265 | −0.065 | 0.007 | 1.525 | 2.218 | 2.662 | 2.694 |
| (0.321, 0.214, 0.25) | −0.809 | −0.241 | −0.143 | 0.007 | 1.452 | 2.289 | 2.617 | 3.442 |
| (0.143, 0.071, 0.5) | −1.952 | −1.786 | −1.726 | −1.686 | −0.939 | −0.482 | −0.007 | 0.243 |
| (0.357, 0.214, 0.5) | −0.634 | −0.216 | −0.157 | −0.071 | 1.457 | 2.212 | 2.429 | 4.216 |
| (0.321, 0.107, 0) | −0.756 | −0.292 | −0.209 | −0.097 | 1.178 | 1.593 | 2.113 | 2.169 |
| (0.357, 0.071, 0.25) | −0.497 | −0.228 | −0.070 | 0.008 | 1.368 | 1.626 | 1.968 | 2.176 |
| (0.393, 0.179, 0.5) | −0.462 | −0.093 | −0.063 | −0.008 | 1.572 | 2.231 | 2.471 | 4.068 |
| (0.321, 0.214, 0.5) | −0.813 | −0.277 | −0.136 | 0.008 | 1.451 | 2.289 | 2.617 | 3.442 |
| (0.143, 0.036, 0) | −2.086 | −1.929 | −1.819 | −1.790 | −1.037 | −0.494 | −0.161 | −0.009 |
| (−0.429, 0.071, 0.25) | −0.530 | −0.211 | −0.060 | 0.009 | 1.354 | 1.638 | 1.980 | 2.237 |
| (0.321, 0.25, 0.25) | −0.783 | −0.277 | −0.203 | −0.076 | 1.384 | 2.203 | 2.409 | 4.255 |
| (0.071, 0.071, 0.5) | −2.165 | −1.920 | −1.857 | −1.712 | −1.025 | −0.594 | −0.168 | −0.009 |
| (0.321, 0.107, 0.5) | −0.743 | −0.258 | −0.228 | −0.124 | 1.187 | 1.642 | 1.996 | 2.244 |
| (0.464, 0.036, 0) | −0.010 | 0.153 | 0.364 | 0.689 | 2.191 | 2.444 | 2.555 | 2.593 |
| (0.393, 0.107, 0.25) | −0.335 | 0.010 | 0.133 | 0.211 | 1.767 | 2.242 | 2.557 | 2.598 |
| (0.25, 0.036, 0.5) | −1.430 | −1.185 | −1.065 | −1.002 | −0.317 | 0.010 | 0.414 | 0.707 |
| (0.25, 0.214, 0.5) | −1.032 | −0.389 | −0.227 | −0.011 | 1.437 | 2.039 | 2.309 | 2.553 |
| (0.071, 0.036, 0) | −2.110 | −1.783 | −1.698 | −1.653 | −1.096 | −0.577 | −0.271 | 0.011 |
| (0.357, 0.214, 0) | −0.623 | −0.215 | −0.157 | −0.060 | 1.457 | 2.212 | 2.429 | 4.216 |
| (0.321, 0.25, 0) | −0.786 | −0.282 | −0.168 | −0.096 | 1.384 | 2.203 | 2.409 | 4.255 |
| (−0.143, 0.036, 0.25) | −2.141 | −1.936 | −1.888 | −1.724 | −1.148 | −0.623 | −0.175 | −0.011 |
| (0.357, 0.179, 0.5) | −0.632 | −0.142 | −0.069 | 0.011 | 1.552 | 2.277 | 2.607 | 3.398 |
| (0.321, 0.143, 0) | −0.764 | −0.235 | −0.106 | −0.012 | 1.461 | 1.936 | 2.369 | 2.491 |
| (0.286, 0.036, 0.25) | −1.095 | −0.893 | −0.729 | −0.659 | −0.012 | 0.473 | 0.785 | 0.813 |
| (−0.464, 0.214, 0.25) | −1.050 | −0.401 | −0.182 | −0.038 | 1.437 | 2.035 | 2.392 | 2.558 |
| (0.464, 0, 0.5) | 0.012 | 0.175 | 0.374 | 0.684 | 2.060 | 2.357 | 2.539 | 2.583 |
| (0.107, 0.036, 0.5) | −2.132 | −1.950 | −1.876 | −1.732 | −1.077 | −0.614 | −0.128 | −0.012 |
| (0.464, 0.036, 0.5) | 0.012 | 0.156 | 0.334 | 0.747 | 2.184 | 2.441 | 2.553 | 2.604 |
| (0.107, 0.036, 0) | −2.151 | −1.932 | −1.884 | −1.728 | −1.118 | −0.531 | −0.241 | −0.013 |
| (0.179, 0.036, 0) | −1.908 | −1.760 | −1.659 | −1.602 | −0.884 | −0.408 | −0.013 | 0.060 |
| (0.107, 0.071, 0) | −2.110 | −1.927 | −1.844 | −1.783 | −1.084 | −0.544 | −0.157 | 0.013 |
| (−0.464, 0, 0.25) | 0.013 | 0.176 | 0.370 | 0.667 | 2.060 | 2.356 | 2.539 | 2.583 |
| (0.429, 0.036, 0.25) | −0.110 | 0.060 | 0.287 | 0.433 | 1.994 | 2.227 | 2.379 | 2.443 |
| (0.321, 0.107, 0.25) | −0.702 | −0.280 | −0.223 | −0.091 | 1.182 | 1.612 | 2.016 | 2.210 |
| (0.357, 0.214, 0.25) | −0.633 | −0.197 | −0.182 | −0.056 | 1.457 | 2.212 | 2.429 | 4.216 |
| (0.357, 0.036, 0.5) | −0.518 | −0.340 | −0.200 | −0.116 | 1.096 | 1.395 | 1.629 | 1.767 |
| (0.393, 0.143, 0.5) | −0.406 | 0.013 | 0.023 | 0.123 | 1.720 | 2.264 | 2.597 | 3.298 |
| (0.393, 0.107, 0) | −0.341 | −0.014 | 0.159 | 0.212 | 1.767 | 2.242 | 2.554 | 2.612 |
| (0.25, 0.214, 0) | −1.044 | −0.400 | −0.136 | −0.070 | 1.437 | 2.016 | 2.439 | 2.580 |
| (0.25, 0.214, 0.25) | −1.029 | −0.392 | −0.191 | −0.030 | 1.437 | 2.040 | 2.391 | 2.565 |
| (0.179, 0.036, 0.5) | −1.900 | −1.721 | −1.667 | −1.630 | −0.963 | −0.465 | 0.014 | 0.306 |
| (0.321, 0.25, 0.5) | −0.768 | −0.302 | −0.204 | −0.074 | 1.384 | 2.203 | 2.409 | 4.255 |
| (0.321, 0.214, 0) | −0.810 | −0.247 | −0.108 | −0.015 | 1.452 | 2.289 | 2.617 | 3.442 |
| (0.464, 0, 0.25) | 0.015 | 0.173 | 0.371 | 0.598 | 2.060 | 2.356 | 2.539 | 2.583 |
| (0.25, 0.179, 0.25) | −1.014 | −0.455 | −0.304 | −0.214 | 1.157 | 1.644 | 2.076 | 2.202 |
| (0.429, 0.25, 0.25) | −0.773 | −0.300 | −0.172 | −0.093 | 1.384 | 2.203 | 2.409 | 4.255 |
| (0.464, 0.071, 0.5) | −0.122 | 0.065 | 0.261 | 0.572 | 2.201 | 2.364 | 2.589 | 2.773 |
| (0.464, 0, 0) | 0.016 | 0.174 | 0.366 | 0.582 | 2.060 | 2.356 | 2.539 | 2.583 |
| (0.429, 0.036, 0) | −0.122 | 0.063 | 0.308 | 0.432 | 1.986 | 2.228 | 2.365 | 2.442 |
| (0.107, 0.036, 0.25) | −2.143 | −1.942 | −1.873 | −1.737 | −1.056 | −0.607 | −0.224 | −0.016 |
| (0.5, 0.071, 0.25) | −0.184 | 0.060 | 0.254 | 0.479 | 2.110 | 2.267 | 2.526 | 2.566 |
| (0.286, 0.107, 0.25) | −0.886 | −0.498 | −0.389 | −0.294 | 0.740 | 1.240 | 1.617 | 1.827 |
| (−0.286, 0.107, 0.25) | −1.568 | −1.283 | −1.232 | −1.176 | −0.493 | −0.016 | 0.398 | 0.566 |
| (0.143, 0.143, 0.25) | −1.572 | −1.350 | −1.247 | −1.189 | −0.491 | −0.016 | 0.383 | 0.546 |
| (0.107, 0.107, 0.5) | −1.955 | −1.820 | −1.736 | −1.720 | −0.907 | −0.478 | −0.016 | 0.222 |
| (0.321, 0.143, 0.5) | −0.769 | −0.231 | −0.132 | −0.016 | 1.456 | 2.062 | 2.254 | 2.482 |
| (0.179, 0, 0) | −1.997 | −1.831 | −1.822 | −1.759 | −0.972 | −0.462 | −0.111 | −0.017 |
| (0.25, 0.107, 0) | −1.074 | −0.731 | −0.616 | −0.578 | 0.292 | 0.878 | 1.232 | 1.328 |
| (0.179, 0, 0.25) | −1.998 | −1.864 | −1.852 | −1.756 | −1.019 | −0.508 | −0.022 | −0.017 |
| (0.179, 0.107, 0.25) | −1.557 | −1.275 | −1.221 | −1.172 | −0.457 | −0.017 | 0.368 | 0.527 |
| (0.25, 0.107, 0.25) | −1.054 | −0.712 | −0.607 | −0.559 | 0.283 | 0.936 | 1.208 | 1.309 |
| (0.464, 0.214, 0.25) | −0.814 | −0.278 | −0.102 | −0.017 | 1.452 | 2.289 | 2.617 | 3.442 |
| (0.5, 0.214, 0.25) | −0.969 | −0.334 | −0.113 | 0.017 | 1.457 | 2.246 | 2.688 | 2.723 |
| (0.429, 0.036, 0.5) | −0.101 | 0.067 | 0.284 | 0.454 | 1.991 | 2.226 | 2.383 | 2.489 |
| (0.286, 0.107, 0.5) | −0.905 | −0.450 | −0.406 | −0.329 | 0.719 | 1.283 | 1.587 | 1.838 |
| (0.286, 0.25, 0.5) | −0.915 | −0.335 | −0.165 | 0.017 | 1.402 | 2.296 | 2.623 | 3.459 |
| (0.25, 0.179, 0) | −1.030 | −0.476 | −0.265 | −0.222 | 1.153 | 1.564 | 2.092 | 2.309 |
| (−0.179, 0, 0.25) | −2.029 | −1.788 | −1.778 | −1.758 | −1.123 | −0.460 | −0.018 | 0.083 |
| (−0.286, 0.071, 0.25) | −1.501 | −1.200 | −1.176 | −1.065 | −0.458 | −0.018 | 0.401 | 0.593 |
| (−0.357, 0.107, 0.25) | −1.089 | −0.694 | −0.640 | −0.592 | 0.280 | 0.866 | 1.247 | 1.347 |
| (0.25, 0.107, 0.5) | −1.065 | −0.687 | −0.614 | −0.589 | 0.272 | 0.913 | 1.219 | 1.295 |
| (0.429, 0.071, 0) | −0.177 | 0.051 | 0.275 | 0.501 | 2.110 | 2.270 | 2.529 | 2.571 |
| (0.286, 0.107, 0) | −0.929 | −0.519 | −0.383 | −0.314 | 0.743 | 1.208 | 1.731 | 1.810 |
| (0.286, 0.286, 0) | −0.861 | −0.307 | −0.168 | −0.103 | 1.357 | 2.201 | 2.404 | 4.263 |
| (0.25, 0.036, 0.25) | −1.394 | −1.184 | −1.061 | −0.989 | −0.324 | −0.019 | 0.409 | 0.538 |
| (0.464, 0.071, 0.25) | −0.112 | 0.065 | 0.284 | 0.580 | 2.201 | 2.364 | 2.588 | 2.774 |
| (−0.357, 0.071, 0.25) | −0.998 | −0.615 | −0.537 | −0.487 | 0.371 | 0.867 | 1.217 | 1.318 |
| (0.107, 0.107, 0.25) | −1.985 | −1.820 | −1.746 | −1.714 | −0.922 | −0.495 | −0.019 | 0.146 |
| (0.393, 0.179, 0.25) | −0.455 | −0.132 | −0.054 | 0.019 | 1.573 | 2.231 | 2.471 | 4.068 |
| (0.286, 0.036, 0.5) | −1.129 | −0.885 | −0.742 | −0.692 | −0.019 | 0.464 | 0.786 | 0.980 |
| (0.286, 0.071, 0.5) | −0.974 | −0.614 | −0.553 | −0.451 | 0.359 | 0.900 | 1.206 | 1.297 |

For the density VASP printed:

```
       N       E                     dE             d eps       ncg     rms          rms(c)
DAV:   1     0.487424187030E+04    0.48742E+04   -0.16924E+05 14084   0.208E+03
DAV:   2    -0.207655492989E+03   -0.50819E+04   -0.48424E+04 13188   0.936E+02
DAV:   3    -0.807359334559E+03   -0.59970E+03   -0.55841E+03 21688   0.355E+02
DAV:   4    -0.849252660382E+03   -0.41893E+02   -0.38799E+02 21512   0.102E+02
DAV:   5    -0.852895875527E+03   -0.36432E+01   -0.34223E+01 22168   0.211E+01
DAV:   6    -0.853342086209E+03   -0.44621E+00   -0.42130E+00 21929   0.550E+00    0.236E+02
DAV:   7    -0.681172107066E+03    0.17217E+03   -0.66047E+01 17536   0.524E+01    0.206E+02
DAV:   8    -0.806136479692E+03   -0.12496E+03   -0.13664E+02 22888   0.882E+01    0.215E+02
DAV:   9    -0.688930670807E+03    0.11721E+03   -0.22811E+02 19303   0.528E+01    0.117E+02
DAV:  10    -0.685334715572E+03    0.35960E+01   -0.93977E+01 18986   0.379E+01    0.694E+01
DAV:  11    -0.689102791979E+03   -0.37681E+01   -0.54227E+01 18960   0.305E+01    0.356E+01
DAV:  12    -0.679720511986E+03    0.93823E+01   -0.34375E+01 18609   0.203E+01    0.365E+01
DAV:  13    -0.672577128197E+03    0.71434E+01   -0.14784E+01 20688   0.296E+01    0.360E+01
DAV:  14    -0.672468255762E+03    0.10887E+00   -0.19237E+00 18040   0.545E+00    0.358E+01
DAV:  15    -0.672396461306E+03    0.71794E-01   -0.22170E-01 22672   0.166E+00    0.350E+01
DAV:  16    -0.672327711496E+03    0.68750E-01   -0.81251E-01 20048   0.387E+00    0.337E+01
DAV:  17    -0.671798568250E+03    0.52914E+00   -0.82292E-01 18159   0.371E+00    0.331E+01
DAV:  18    -0.671347908482E+03    0.45066E+00   -0.79685E+00 17736   0.156E+01    0.318E+01
DAV:  19    -0.671290118284E+03    0.57790E-01   -0.48910E-01 18048   0.381E+00    0.311E+01
DAV:  20    -0.671320200719E+03   -0.30082E-01   -0.55735E-02 21400   0.967E-01    0.311E+01
DAV:  21    -0.672310103787E+03   -0.98990E+00   -0.33466E+00 17872   0.994E+00    0.319E+01
DAV:  22    -0.675025536344E+03   -0.27154E+01   -0.43379E+01 19983   0.403E+01    0.311E+01
DAV:  23    -0.696006375105E+03   -0.20981E+02   -0.52186E+01 19863   0.441E+01    0.673E+01
DAV:  24    -0.690859792523E+03    0.51466E+01   -0.37712E+00 19693   0.126E+01    0.615E+01
DAV:  25    -0.689722929018E+03    0.11369E+01   -0.56028E-01 21061   0.397E+00    0.593E+01
DAV:  26    -0.684962263714E+03    0.47607E+01   -0.15916E+00 19557   0.796E+00    0.516E+01
DAV:  27    -0.676902270594E+03    0.80600E+01   -0.63501E+00 20133   0.181E+01    0.367E+01
DAV:  28    -0.674402022032E+03    0.25002E+01   -0.17406E+00 22709   0.966E+00    0.316E+01
DAV:  29    -0.670906913691E+03    0.34951E+01   -0.40598E+00 19386   0.137E+01    0.189E+01
DAV:  30    -0.671046630883E+03   -0.13972E+00   -0.36615E-01 19866   0.366E+00    0.186E+01
DAV:  31    -0.670399850558E+03    0.64678E+00   -0.51005E-01 20472   0.468E+00    0.144E+01
DAV:  32    -0.671049887597E+03   -0.65004E+00   -0.46170E-01 19943   0.445E+00    0.187E+01
DAV:  33    -0.670232521451E+03    0.81737E+00   -0.77631E-01 20368   0.535E+00    0.133E+01
DAV:  34    -0.670090145039E+03    0.14238E+00   -0.11166E-01 19359   0.171E+00    0.123E+01
DAV:  35    -0.670079829779E+03    0.10315E-01   -0.11412E-02 19848   0.628E-01    0.119E+01
DAV:  36    -0.669802854840E+03    0.27697E+00   -0.13944E-01 18284   0.217E+00    0.987E+00
DAV:  37    -0.669458914635E+03    0.34394E+00   -0.65332E-01 19677   0.509E+00    0.507E+00
DAV:  38    -0.669453998084E+03    0.49166E-02   -0.49602E-02 20418   0.120E+00    0.504E+00
DAV:  39    -0.669388685738E+03    0.65312E-01   -0.87247E-02 19266   0.195E+00    0.349E+00
DAV:  40    -0.669333582632E+03    0.55103E-01   -0.53965E-02 20218   0.123E+00    0.247E+00
DAV:  41    -0.669298697171E+03    0.34885E-01   -0.84186E-02 18597   0.133E+00    0.148E+00
DAV:  42    -0.669295747098E+03    0.29501E-02   -0.26274E-02 18634   0.982E-01    0.108E+00
DAV:  43    -0.669303965896E+03   -0.82188E-02   -0.14338E-02 18922   0.779E-01    0.138E+00
DAV:  44    -0.669294167899E+03    0.97980E-02   -0.13783E-02 17554   0.517E-01    0.107E+00
DAV:  45    -0.669296743425E+03   -0.25755E-02   -0.16248E-03 17428   0.238E-01    0.116E+00
DAV:  46    -0.669296021182E+03    0.72224E-03   -0.14188E-03 13856   0.233E-01    0.108E+00
DAV:  47    -0.669292109731E+03    0.39115E-02   -0.69814E-03 18302   0.471E-01    0.794E-01
DAV:  48    -0.669289937073E+03    0.21727E-02   -0.38762E-03 19477   0.303E-01    0.577E-01
DAV:  49    -0.669289923566E+03    0.13507E-04   -0.70351E-03 18307   0.555E-01    0.509E-01
DAV:  50    -0.669289793908E+03    0.12966E-03   -0.12879E-03 19954   0.165E-01    0.510E-01
DAV:  51    -0.669289861302E+03   -0.67394E-04   -0.60643E-04 14430   0.135E-01    0.405E-01
DAV:  52    -0.669290317697E+03   -0.45639E-03   -0.44470E-03 18853   0.400E-01    0.375E-01
DAV:  53    -0.669289760806E+03    0.55689E-03   -0.57758E-04 14305   0.141E-01    0.266E-01
DAV:  54    -0.669289731602E+03    0.29203E-04   -0.52057E-05  7080   0.503E-02    0.236E-01
DAV:  55    -0.669289549623E+03    0.18198E-03   -0.78771E-04 16017   0.167E-01    0.180E-01
DAV:  56    -0.669289635036E+03   -0.85412E-04   -0.29536E-04 11648   0.123E-01    0.200E-01
DAV:  57    -0.669289466815E+03    0.16822E-03   -0.66414E-04 13607   0.171E-01    0.148E-01
DAV:  58    -0.669289440353E+03    0.26462E-04   -0.11966E-04  7751   0.783E-02    0.120E-01
DAV:  59    -0.669289435171E+03    0.51818E-05   -0.50463E-05  6973   0.340E-02    0.116E-01
DAV:  60    -0.669289434180E+03    0.99117E-06   -0.16835E-05  6938   0.357E-02
   1 F= -.66928943E+03 E0= -.66924786E+03  d E =-.831481E-01
```

### The Fermi surface

Counting the electrons on the fine mesh at 300 K puts the Fermi level −18 meV from VASP's. The sheets are:

| Band | Share of the zone filled | States per eV and cell | Speed (10⁶ m/s) | Width (eV) |
| --- | --- | --- | --- | --- |
| 123 | 0.997 | 0.0994 | 0.36 | 2.47 |
| 124 | 0.993 | 0.207 | 0.32 | 2.32 |
| 125 | 0.980 | 0.465 | 0.23 | 2.27 |
| 126 | 0.962 | 0.650 | 0.23 | 2.25 |
| 127 | 0.941 | 0.847 | 0.23 | 2.21 |
| 128 | 0.888 | 1.44 | 0.23 | 2.22 |
| 129 | 0.818 | 1.36 | 0.28 | 2.33 |
| 130 | 0.702 | 2.86 | 0.23 | 2.66 |
| 131 | 0.603 | 2.00 | 0.27 | 2.73 |
| 132 | 0.494 | 0.637 | 0.54 | 2.88 |
| 133 | 0.469 | 0.754 | 0.44 | 3.16 |
| 134 | 0.411 | 0.505 | 0.56 | 3.30 |
| 135 | 0.384 | 0.525 | 0.54 | 3.33 |
| 136 | 0.354 | 0.424 | 0.66 | 3.42 |
| 137 | 0.321 | 0.315 | 0.80 | 3.40 |
| 138 | 0.303 | 0.355 | 0.69 | 3.41 |
| 139 | 0.280 | 0.341 | 0.70 | 3.35 |
| 140 | 0.251 | 0.299 | 0.76 | 3.19 |
| 141 | 0.243 | 0.311 | 0.72 | 3.13 |
| 142 | 0.221 | 0.395 | 0.56 | 3.08 |
| 143 | 0.204 | 0.429 | 0.54 | 3.13 |
| 144 | 0.126 | 0.908 | 0.24 | 3.00 |
| 145 | 0.049 | 1.51 | 0.19 | 5.91 |
| 146 | 0.002 | 0.169 | 0.17 | 5.70 |

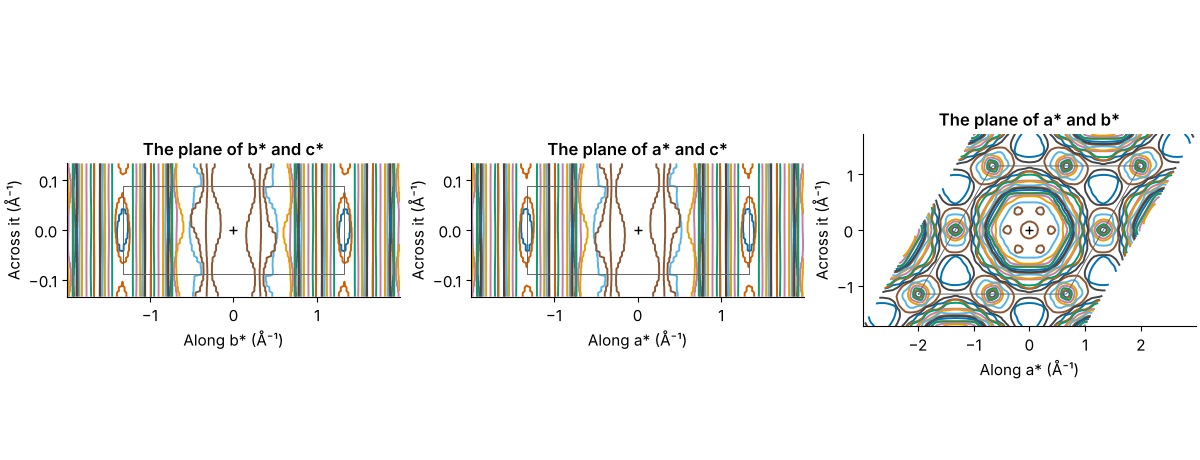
The Fermi surface of Os5Pd3 (S4), cut by three planes through Γ, which the cross marks. The grey outline is one cell of the reciprocal lattice, whose a*, b* and c* lie along the Cartesian directions (0.87, 0.50, 0.00), (0.00, 1.00, 0.00) and (0.00, 0.00, 1.00). A long, thin plane is stretched, so its two axes have different scales. Colours tell neighbouring bands apart, and repeat.

### Conduction

With one time τ between collisions, σ/τ = e² ∑ vv (−∂f/∂E) over a unit volume. At 300 K, in 10¹⁹ S/(m s), it is:

```
   88.394     0.000     0.000
    0.000    88.394     0.000
    0.000     0.000    11.623
```

Each principal value gives a plasma energy ħ√(σ/τε₀). With one free path λ instead, σ/λ is the same sum with each term over its speed. In 10¹⁴ S/m² it is:

```
   18.515     0.000     0.000
    0.000    18.515     0.000
    0.000     0.000     3.822
```

24 bands cross the Fermi level, with 1.1 states per eV and atom and a root mean square speed of 0.39×10⁶ m/s. The unscreened plasma energies along the principal axes are 2.4, 6.6 and 6.6 eV. The product of the resistivity and the free path is 7.3×10⁻¹⁶ Ω m², the inverse of the mean σ/λ, which is for grains side by side.

| T (K) | Fermi level (meV) | States per eV and atom | σ/τ (S/(m s)) | σ/τ on the coarser mesh | S (μV/K) | S on the coarser mesh |
| --- | --- | --- | --- | --- | --- | --- |
| 300 | −18 | 1.11 | 6.28×10²⁰ | 6.04×10²⁰ | −3.3 | −2.2 |
| 600 | −16 | 1.06 | 6.34×10²⁰ | 6.08×10²⁰ | −7.8 | −6.2 |
| 900 | −11 | 1.01 | 6.42×10²⁰ | 6.15×10²⁰ | −11.5 | −9.9 |

### Limits

Two bands touch within 0.1 eV of the Fermi level. The Fourier series rounds that crossing, which tends to make the density of states too high and the speeds too low. Spin–orbit coupling, which is strong on Os, may split bands and reshape the sheets. A mesh twice as coarse, on the same density, changes the mean σ/τ by 4%, and a Fourier series smooths the places where bands cross. Spin–orbit coupling is left out. The time between collisions wasn't calculated, since that needs the coupling to phonons, so no resistivity is predicted. One time for all carriers often gives a metal's Seebeck coefficient the wrong sign.

## Electron–phonon coupling and superconductivity of Os5Pd3 in polymorph S4

Structure: S4 (P3m1), 16 atoms

Phonons scatter a metal's electrons between states at the Fermi level, and the strength λ of that scattering sets their extra mass and whether they pair. It is λ = N Σ ⟨|∂H/∂q|²⟩/ω², summed over the modes of a supercell, where N is its density of states for one spin, q is a mode's mass-weighted amplitude, and the mean is over pairs of states at the Fermi level.

The modes are sorted by frequency into groups. A group's modes are displaced together, each by A/ω with a random sign, so that the mean square change ΔH of the Hamiltonian is A² times the group's sum, apart from cross terms that average out over patterns of signs. A is set so that no atom moves by more than 0.04 Å. VASP calculates each arrangement forward and reversed. Its Hamiltonian is rebuilt among the states at rest within 2 eV of the Fermi level, from its levels and the overlaps of the smooth orbitals, and ΔH is half the difference of the two.

Gaussians stand for the Fermi surface, and their width is their standard deviation. S is the weighted sum of |ΔH|² over pairs of different states, and P their weight. Pairs that lie too close in wave vector for the supercell to tell apart have the rest of the weight, n² − P, where n is the mesh's own density of states. They take D, the variance of the states' own shifts. So the mean square is [S + (n² − P) D]/n², or S/P where P exceeds n².

The modes are those of the learned potential PET-MAD. The same runs correct their stiffness: r is DFT's restoring work on a group, −Σ F·u over the atoms' forces and displacements, over the potential's, which is A² for each mode. A group's coupling is then λ = N × mean square/(A² r), and its frequency is the potential's times √r.

### The density of states

The electron density of the primitive cell of 16 atoms was converged on a mesh of 11×11×1, in r²SCAN+rVV10:

```
ENCUT = 500
EDIFF = 1.6e-06
NBANDS = 149
ISMEAR = 0
SIGMA = 0.15
METAGGA = R2SCAN
LUSE_VDW = True
BPARAM = 11.95
CPARAM = 0.0093
ISYM = -1
```

```
       N       E                     dE             d eps       ncg     rms          rms(c)
DAV:   1    -0.652406468386E+04   -0.65241E+04   -0.51149E+04 34280   0.882E+02    0.609E+02
DAV:   2    -0.862620837972E+03    0.56614E+04   -0.60486E+04 34700   0.108E+03    0.493E+02
DAV:   3    -0.861182717037E+03    0.14381E+01   -0.14798E+04 32340   0.558E+02    0.296E+02
DAV:   4    -0.657832790310E+03    0.20335E+03   -0.60080E+03 32290   0.297E+02    0.167E+02
DAV:   5    -0.685844331122E+03   -0.28012E+02   -0.17913E+03 28830   0.210E+02    0.165E+02
DAV:   6    -0.717360020041E+03   -0.31516E+02   -0.40009E+02 28660   0.782E+01    0.171E+02
DAV:   7    -0.686423901956E+03    0.30936E+02   -0.16807E+02 27820   0.455E+01    0.150E+02
DAV:   8    -0.693398046004E+03   -0.69741E+01   -0.17204E+02 28500   0.525E+01    0.133E+02
DAV:   9    -0.690597040623E+03    0.28010E+01   -0.32846E+01 28490   0.235E+01    0.117E+02
DAV:  10    -0.722931063337E+03   -0.32334E+02   -0.18531E+02 29630   0.862E+01    0.800E+01
DAV:  11    -0.702596546143E+03    0.20335E+02   -0.87584E+01 29930   0.345E+01    0.722E+01
DAV:  12    -0.702758260724E+03   -0.16171E+00   -0.39470E+01 27460   0.294E+01    0.586E+01
DAV:  13    -0.692518648335E+03    0.10240E+02   -0.52576E+01 28490   0.368E+01    0.624E+01
DAV:  14    -0.678499257904E+03    0.14019E+02   -0.96087E+01 29120   0.368E+01    0.502E+01
DAV:  15    -0.672623586403E+03    0.58757E+01   -0.11684E+01 30340   0.181E+01    0.558E+01
DAV:  16    -0.672950047451E+03   -0.32646E+00   -0.18270E+00 28980   0.602E+00    0.568E+01
DAV:  17    -0.672747088899E+03    0.20296E+00   -0.27820E+00 30040   0.696E+00    0.540E+01
DAV:  18    -0.671746198540E+03    0.10009E+01   -0.29185E+00 30030   0.877E+00    0.556E+01
DAV:  19    -0.669295814031E+03    0.24504E+01   -0.54236E+00 30850   0.148E+01    0.574E+01
DAV:  20    -0.669804392862E+03   -0.50858E+00   -0.12303E+01 30510   0.210E+01    0.498E+01
DAV:  21    -0.666961687139E+03    0.28427E+01   -0.61854E+00 27180   0.735E+00    0.434E+01
DAV:  22    -0.674481737648E+03   -0.75201E+01   -0.21158E+01 30010   0.186E+01    0.434E+01
DAV:  23    -0.667748806818E+03    0.67329E+01   -0.15678E+01 30120   0.141E+01    0.306E+01
DAV:  24    -0.666184227131E+03    0.15646E+01   -0.94425E+00 29890   0.941E+00    0.203E+01
DAV:  25    -0.666293529224E+03   -0.10930E+00   -0.11487E+00 28350   0.583E+00    0.192E+01
DAV:  26    -0.666085150167E+03    0.20838E+00   -0.44585E+00 30270   0.724E+00    0.138E+01
DAV:  27    -0.665735961972E+03    0.34919E+00   -0.14170E+00 30750   0.593E+00    0.151E+01
DAV:  28    -0.665541831179E+03    0.19413E+00   -0.84301E-01 29570   0.369E+00    0.128E+01
DAV:  29    -0.665424991272E+03    0.11684E+00   -0.15861E-01 28810   0.184E+00    0.116E+01
DAV:  30    -0.665685537992E+03   -0.26055E+00   -0.29060E+00 29040   0.796E+00    0.805E+00
DAV:  31    -0.665785144941E+03   -0.99607E-01   -0.76524E-01 30700   0.624E+00    0.835E+00
DAV:  32    -0.665520998752E+03    0.26415E+00   -0.13475E-01 27340   0.231E+00    0.757E+00
DAV:  33    -0.664780663016E+03    0.74034E+00   -0.37687E-01 29630   0.485E+00    0.651E+00
DAV:  34    -0.664553849872E+03    0.22681E+00   -0.16701E-01 29530   0.217E+00    0.574E+00
DAV:  35    -0.664389666951E+03    0.16418E+00   -0.16100E-01 31340   0.219E+00    0.484E+00
DAV:  36    -0.664404162077E+03   -0.14495E-01   -0.29970E-01 30310   0.287E+00    0.391E+00
DAV:  37    -0.664294119661E+03    0.11004E+00   -0.34614E-01 32270   0.260E+00    0.293E+00
DAV:  38    -0.664278925023E+03    0.15195E-01   -0.43287E-01 30340   0.297E+00    0.286E+00
DAV:  39    -0.664268097016E+03    0.10828E-01   -0.61575E-02 27680   0.110E+00    0.211E+00
DAV:  40    -0.664266728629E+03    0.13684E-02   -0.22501E-02 28010   0.944E-01    0.182E+00
DAV:  41    -0.664249021304E+03    0.17707E-01   -0.83295E-02 29540   0.122E+00    0.169E+00
DAV:  42    -0.664249191960E+03   -0.17066E-03   -0.69175E-02 29030   0.137E+00    0.110E+00
DAV:  43    -0.664242566396E+03    0.66256E-02   -0.17798E-02 27080   0.641E-01    0.892E-01
DAV:  44    -0.664240103030E+03    0.24634E-02   -0.55025E-03 30790   0.354E-01    0.700E-01
DAV:  45    -0.664238446513E+03    0.16565E-02   -0.42923E-03 29950   0.331E-01    0.614E-01
DAV:  46    -0.664239200092E+03   -0.75358E-03   -0.88816E-04 28390   0.156E-01    0.573E-01
DAV:  47    -0.664239272598E+03   -0.72506E-04   -0.54136E-03 29540   0.367E-01    0.496E-01
DAV:  48    -0.664238095652E+03    0.11769E-02   -0.17183E-03 30110   0.208E-01    0.378E-01
DAV:  49    -0.664237431371E+03    0.66428E-03   -0.16049E-03 31500   0.170E-01    0.236E-01
DAV:  50    -0.664237532170E+03   -0.10080E-03   -0.20204E-04 26330   0.652E-02    0.229E-01
DAV:  51    -0.664237464748E+03    0.67422E-04   -0.13464E-04 26970   0.638E-02    0.210E-01
DAV:  52    -0.664237260452E+03    0.20430E-03   -0.43578E-04 31160   0.121E-01    0.130E-01
DAV:  53    -0.664237214033E+03    0.46419E-04   -0.13834E-04 28860   0.607E-02    0.975E-02
DAV:  54    -0.664237201929E+03    0.12104E-04   -0.26596E-05 24920   0.241E-02    0.831E-02
DAV:  55    -0.664237200255E+03    0.16740E-05   -0.41346E-05 24330   0.354E-02    0.773E-02
DAV:  56    -0.664237183509E+03    0.16747E-04   -0.30492E-05 26070   0.282E-02    0.632E-02
DAV:  57    -0.664237168942E+03    0.14567E-04   -0.17825E-05 15140   0.264E-02    0.489E-02
DAV:  58    -0.664237164449E+03    0.44934E-05   -0.12095E-05 20370   0.165E-02    0.382E-02
DAV:  59    -0.664237161945E+03    0.25035E-05   -0.23565E-06 12160   0.100E-02    0.325E-02
DAV:  60    -0.664237154977E+03    0.69682E-05   -0.14377E-05 12410   0.212E-02    0.156E-02
DAV:  61    -0.664237155171E+03   -0.19434E-06   -0.13361E-05 18370   0.167E-02
   1 F= -.66423716E+03 E0= -.66413235E+03  d E =-.209603E+00
 E-fermi :  11.5742
```

With that density and the kinetic-energy density held, the levels were found again on a mesh of 21×21×2, where the electrons fill them to 11.5896 eV. That mesh gives:

| Gaussians' width (eV) | States per eV, spin and cell at the Fermi level |
| --- | --- |
| 0.05 | 9.3471 |
| 0.1 | 8.4416 |
| 0.15 | 7.9332 |
| 0.2 | 7.6100 |
| 0.3 | 7.2464 |

With Gaussians of 0.1 eV, from −1 to +1 eV about the Fermi level in steps of 0.05 eV, it is:

```
8.333 8.139 7.915 7.738 7.697 7.832 8.110 8.448 8.741 8.898 8.885 8.771 8.700 8.762 8.902 8.970 8.887 8.723 8.609 8.569 8.442 7.999 7.170 6.129 5.162 4.476 4.108 3.982 4.011 4.143 4.321 4.458 4.492 4.452 4.420 4.413 4.368 4.254 4.144 4.160 4.354
```

λ and the Sommerfeld coefficient take the density of states at 0.05 eV, 1.168 per eV and atom, the narrowest width that agrees within a tenth with the 1.114 of the carriers' calculation, which interpolates the bands and smears them as at 300 K. Their difference is taken as its error, which that choice keeps under a tenth.

### The main supercell, of 64 atoms

Its vectors are 5.47, 5.47 and 35.23 Å long. The potential's phonons, in THz, are:

```
0.65 0.65 0.66 0.66 1.25 1.25 1.30 1.30 1.42 1.63 1.73 1.74 1.93 1.93 2.15 2.15
2.16 2.18 2.19 2.39 2.39 2.47 2.48 2.54 2.56 2.57 2.79 2.85 2.85 2.85 2.86 2.87
2.98 2.98 2.99 3.12 3.23 3.23 3.25 3.31 3.31 3.31 3.37 3.38 3.38 3.43 3.43 3.44
3.44 3.45 3.47 3.47 3.48 3.50 3.51 3.52 3.53 3.53 3.54 3.70 3.70 3.71 3.73 3.74
3.75 3.79 3.80 3.80 3.86 3.86 3.86 3.90 3.91 3.91 3.94 3.95 4.01 4.08 4.09 4.09
4.13 4.13 4.13 4.13 4.14 4.14 4.19 4.20 4.21 4.27 4.27 4.27 4.35 4.35 4.37 4.39
4.39 4.40 4.42 4.43 4.43 4.46 4.47 4.47 4.53 4.54 4.55 4.57 4.57 4.57 4.64 4.64
4.69 4.70 4.71 4.75 4.75 4.76 4.80 4.81 4.90 4.91 4.91 4.91 4.92 4.92 4.99 4.99
5.00 5.01 5.03 5.04 5.05 5.21 5.21 5.22 5.32 5.34 5.34 5.35 5.52 5.53 5.53 5.61
5.62 5.62 5.70 5.75 5.75 5.76 5.77 5.85 5.89 5.90 5.90 5.97 5.98 5.98 5.99 6.10
6.11 6.11 6.15 6.16 6.17 6.17 6.20 6.21 6.22 6.43 6.43 6.43 6.53 6.56 6.57 6.57
6.74 6.76 6.77 6.77 6.88 6.88 6.88 7.02 7.03 7.03 7.20 7.20 7.21
```

| Group | Modes | From (THz) | To (THz) | Geometric mean (THz) | Share on Pd | Share on Os |
| --- | --- | --- | --- | --- | --- | --- |
| 1 | 9 | 0.65 | 1.42 | 0.96 | 0.51 | 0.49 |
| 2 | 17 | 1.63 | 2.57 | 2.17 | 0.45 | 0.55 |
| 3 | 48 | 2.79 | 3.91 | 3.41 | 0.35 | 0.65 |
| 4 | 62 | 3.94 | 5.22 | 4.54 | 0.31 | 0.69 |
| 5 | 53 | 5.32 | 7.21 | 6.17 | 0.43 | 0.57 |

At rest, on a 5×5×1 mesh of 13 distinct wave vectors, VASP gave the lines below. Each batch of displaced runs had its own run at rest, so n and P can differ in their last digits from those shown.

```
       N       E                     dE             d eps       ncg     rms          rms(c)
DAV:   1    -0.303139554646E+05   -0.30314E+05   -0.23738E+05 29295   0.991E+02    0.790E+02
DAV:   2    -0.261743372295E+04    0.27697E+05   -0.23497E+05 29040   0.150E+03    0.788E+02
DAV:   3    -0.318622166218E+04   -0.56879E+03   -0.65267E+04 28170   0.655E+02    0.467E+02
DAV:   4    -0.265123987866E+04    0.53498E+03   -0.15722E+04 25620   0.328E+02    0.278E+02
DAV:   5    -0.279776042609E+04   -0.14652E+03   -0.38003E+03 25755   0.172E+02    0.255E+02
DAV:   6    -0.275183415656E+04    0.45926E+02   -0.79877E+02 25890   0.581E+01    0.270E+02
DAV:   7    -0.292351454102E+04   -0.17168E+03   -0.59141E+02 24030   0.591E+01    0.206E+02
DAV:   8    -0.282491536312E+04    0.98599E+02   -0.19310E+02 22665   0.307E+01    0.182E+02
DAV:   9    -0.276776471070E+04    0.57151E+02   -0.10144E+02 23460   0.228E+01    0.140E+02
DAV:  10    -0.271644142110E+04    0.51323E+02   -0.14788E+02 23775   0.372E+01    0.929E+01
DAV:  11    -0.268460896077E+04    0.31832E+02   -0.10365E+02 23130   0.299E+01    0.861E+01
DAV:  12    -0.267783713023E+04    0.67718E+01   -0.41227E+01 23625   0.217E+01    0.890E+01
DAV:  13    -0.268262754245E+04   -0.47904E+01   -0.26911E+01 22470   0.211E+01    0.907E+01
DAV:  14    -0.267663459118E+04    0.59930E+01   -0.36055E+01 23310   0.148E+01    0.743E+01
DAV:  15    -0.266770008307E+04    0.89345E+01   -0.12896E+01 23685   0.842E+00    0.628E+01
DAV:  16    -0.267218258050E+04   -0.44825E+01   -0.47511E+01 24090   0.224E+01    0.291E+01
DAV:  17    -0.266303071919E+04    0.91519E+01   -0.15022E+01 21465   0.136E+01    0.242E+01
DAV:  18    -0.266477153698E+04   -0.17408E+01   -0.73645E+00 24270   0.994E+00    0.234E+01
DAV:  19    -0.266101261709E+04    0.37589E+01   -0.52290E+00 23610   0.691E+00    0.205E+01
DAV:  20    -0.266044744765E+04    0.56517E+00   -0.47072E+00 25140   0.849E+00    0.162E+01
DAV:  21    -0.265934095393E+04    0.11065E+01   -0.46486E+00 24825   0.802E+00    0.143E+01
DAV:  22    -0.265808466213E+04    0.12563E+01   -0.22585E+00 24780   0.509E+00    0.114E+01
DAV:  23    -0.265751565513E+04    0.56901E+00   -0.10729E+00 26100   0.317E+00    0.103E+01
DAV:  24    -0.265724083812E+04    0.27482E+00   -0.49878E-01 25440   0.230E+00    0.870E+00
DAV:  25    -0.265712020231E+04    0.12064E+00   -0.44216E-01 23355   0.252E+00    0.747E+00
DAV:  26    -0.265701263761E+04    0.10756E+00   -0.53208E-01 25290   0.246E+00    0.460E+00
DAV:  27    -0.265704219437E+04   -0.29557E-01   -0.91464E-01 25455   0.282E+00    0.383E+00
DAV:  28    -0.265695644399E+04    0.85750E-01   -0.32620E-01 25425   0.158E+00    0.275E+00
DAV:  29    -0.265694796057E+04    0.84834E-02   -0.18292E-01 23820   0.171E+00    0.181E+00
DAV:  30    -0.265694609126E+04    0.18693E-02   -0.51823E-02 23340   0.886E-01    0.193E+00
DAV:  31    -0.265694414515E+04    0.19461E-02   -0.14009E-02 24450   0.412E-01    0.179E+00
DAV:  32    -0.265692970079E+04    0.14444E-01   -0.16907E-02 23760   0.564E-01    0.852E-01
DAV:  33    -0.265692803630E+04    0.16645E-02   -0.10035E-02 24345   0.384E-01    0.598E-01
DAV:  34    -0.265692694371E+04    0.10926E-02   -0.48060E-03 25260   0.279E-01    0.338E-01
DAV:  35    -0.265692740900E+04   -0.46528E-03   -0.21420E-03 24165   0.203E-01    0.319E-01
DAV:  36    -0.265692717114E+04    0.23786E-03   -0.57814E-04 23460   0.927E-02    0.283E-01
DAV:  37    -0.265692661014E+04    0.56100E-03   -0.56409E-04 22890   0.906E-02    0.193E-01
DAV:  38    -0.265692647956E+04    0.13057E-03   -0.52878E-04 24300   0.829E-02    0.121E-01
DAV:  39    -0.265692641441E+04    0.65150E-04   -0.16116E-04 21540   0.489E-02    0.807E-02
DAV:  40    -0.265692638487E+04    0.29540E-04   -0.74496E-05 17340   0.313E-02    0.634E-02
DAV:  41    -0.265692636395E+04    0.20928E-04   -0.26008E-05 11970   0.225E-02    0.466E-02
DAV:  42    -0.265692636206E+04    0.18898E-05   -0.14321E-05 10755   0.203E-02
   1 F= -.26569264E+04 E0= -.26565670E+04  d E =-.718803E+00
 E-fermi :  11.6326
```

The root mean square force is 0.024 eV/Å. The levels within 0.45 eV of the Fermi level, measured from it, are:

```
Γ: −0.426 −0.332 −0.302 −0.302 −0.302 −0.296 −0.296 −0.255 −0.255 −0.255 −0.177 −0.177 −0.177 0.015 0.015 0.015 0.062 0.062 0.062 0.069 0.069 0.069 0.069 0.069 0.088 0.088 0.088 0.160 0.160 0.160 0.229 0.229 0.229 0.368 0.368 0.368
(0, 0.2, 0): −0.410 −0.410 −0.320 −0.313 −0.313 −0.313 −0.271 −0.266 −0.266 −0.233 −0.194 −0.085 −0.084 −0.084 −0.039 −0.008 0.000 0.000 0.012 0.171 0.171 0.179 0.189 0.257 0.257 0.304 0.304 0.355 0.371
(0, 0.4, 0): −0.440 −0.421 −0.292 −0.291 −0.291 −0.221 −0.220 −0.179 −0.172 −0.097 −0.097 −0.020 0.001 0.001 0.005 0.028 0.046 0.080 0.113 0.113 0.207 0.244 0.307 0.307 0.447 0.447
(0.2, −0.4, 0): −0.404 −0.371 −0.342 −0.342 −0.289 −0.283 −0.260 −0.260 −0.222 −0.141 −0.141 −0.139 −0.095 −0.044 −0.005 0.036 0.036 0.042 0.140 0.140 0.178 0.178 0.214 0.214 0.430
(0.2, −0.2, 0): −0.410 −0.410 −0.320 −0.313 −0.313 −0.313 −0.271 −0.266 −0.266 −0.233 −0.194 −0.085 −0.084 −0.084 −0.039 −0.008 0.000 0.000 0.012 0.171 0.171 0.179 0.189 0.257 0.257 0.304 0.304 0.355 0.371
(0.2, 0, 0): −0.410 −0.410 −0.320 −0.313 −0.313 −0.313 −0.271 −0.266 −0.266 −0.233 −0.194 −0.085 −0.084 −0.084 −0.039 −0.008 0.000 0.000 0.012 0.171 0.171 0.179 0.189 0.257 0.257 0.304 0.304 0.355 0.371
(0.2, 0.2, 0): −0.404 −0.371 −0.342 −0.342 −0.289 −0.283 −0.260 −0.260 −0.222 −0.141 −0.141 −0.139 −0.095 −0.044 −0.005 0.036 0.036 0.042 0.140 0.140 0.178 0.178 0.214 0.214 0.430
(0.2, 0.4, 0): −0.379 −0.379 −0.335 −0.319 −0.237 −0.237 −0.228 −0.218 −0.184 −0.173 −0.145 −0.145 −0.110 0.079 0.079 0.098 0.114 0.159 0.159 0.273 0.273 0.334 0.334 0.390
(0.4, −0.4, 0): −0.440 −0.421 −0.292 −0.291 −0.291 −0.221 −0.220 −0.179 −0.172 −0.097 −0.097 −0.020 0.001 0.001 0.005 0.028 0.046 0.080 0.113 0.113 0.207 0.244 0.307 0.307 0.447 0.447
(0.4, −0.2, 0): −0.404 −0.371 −0.342 −0.342 −0.289 −0.283 −0.260 −0.260 −0.222 −0.141 −0.141 −0.139 −0.095 −0.044 −0.005 0.036 0.036 0.042 0.140 0.140 0.178 0.178 0.214 0.214 0.430
(0.4, 0, 0): −0.440 −0.421 −0.292 −0.291 −0.291 −0.221 −0.220 −0.179 −0.172 −0.097 −0.097 −0.020 0.001 0.001 0.005 0.028 0.046 0.080 0.113 0.113 0.207 0.244 0.307 0.307 0.447 0.447
(0.4, 0.2, 0): −0.379 −0.379 −0.335 −0.319 −0.237 −0.237 −0.228 −0.218 −0.184 −0.173 −0.145 −0.145 −0.110 0.079 0.079 0.098 0.114 0.159 0.159 0.273 0.273 0.334 0.334 0.390
(0.4, 0.4, 0): −0.379 −0.379 −0.335 −0.319 −0.237 −0.237 −0.228 −0.218 −0.184 −0.173 −0.145 −0.145 −0.110 0.079 0.079 0.098 0.114 0.159 0.159 0.273 0.273 0.334 0.334 0.390
```

With Gaussians of 0.15 eV this mesh has n = 31.8483 states per eV and spin, and its pairs of different states have the weight P = 978.3958 per eV².

As an example of the elements, these are the sizes in meV of pattern 1's ΔH among the levels nearest the Fermi level at Γ, which lie at 0.015, 0.015, 0.015, 0.062, 0.062 and 0.062 eV:

```
Group 1
   2.47    2.50    1.27    0.40    0.40    0.01
   2.50    1.84    4.04    0.29    0.70    0.30
   1.27    4.04    2.93    0.10    0.25    0.80
   0.40    0.29    0.10    2.88    0.78    0.66
   0.40    0.70    0.25    0.78    4.55    1.60
   0.01    0.30    0.80    0.66    1.60    4.44
Group 2
   6.31    8.03    5.05    0.80    0.56    0.18
   8.03    1.38    4.18    0.34    0.59    0.24
   5.05    4.18    5.89    0.13    0.55    0.80
   0.80    0.34    0.13    2.29    0.59    0.55
   0.56    0.59    0.55    0.59    2.68    1.94
   0.18    0.24    0.80    0.55    1.94    2.52
Group 3
   2.65    0.08    0.09    0.90    0.82    0.66
   0.08    0.75    3.27    3.45    2.07    0.69
   0.09    3.27    0.72    0.60    0.84    3.07
   0.90    3.45    0.60    6.21    0.53    0.18
   0.82    2.07    0.84    0.53    5.71    0.07
   0.66    0.69    3.07    0.18    0.07    5.40
Group 4
   1.00    2.81    2.51    1.14    0.30    2.02
   2.81    0.13    0.41    0.52    0.66    2.97
   2.51    0.41    0.04    0.17    3.07    0.85
   1.14    0.52    0.17    1.00    1.56    0.31
   0.30    0.66    3.07    1.56    1.38    0.69
   2.02    2.97    0.85    0.31    0.69    0.95
Group 5
  11.98    0.74    0.50    0.86    0.61    0.74
   0.74    3.50    0.18    0.25    0.85    0.57
   0.50    0.18    1.95    1.12    1.03    0.06
   0.86    0.25    1.12    1.23    1.64    0.36
   0.61    0.85    1.03    1.64    2.87    1.86
   0.74    0.57    0.06    0.36    1.86    0.68
```

Pattern 1. VASP's last line for each group, forward and then reversed:

```
   1 F= -.26569243E+04 E0= -.26565657E+04  d E =-.717272E+00
   1 F= -.26569179E+04 E0= -.26565585E+04  d E =-.718939E+00
   1 F= -.26568988E+04 E0= -.26565399E+04  d E =-.717641E+00
   1 F= -.26568980E+04 E0= -.26565389E+04  d E =-.718131E+00
   1 F= -.26568039E+04 E0= -.26564442E+04  d E =-.719418E+00
   1 F= -.26568009E+04 E0= -.26564418E+04  d E =-.718065E+00
   1 F= -.26567837E+04 E0= -.26564252E+04  d E =-.717008E+00
   1 F= -.26567858E+04 E0= -.26564266E+04  d E =-.718517E+00
   1 F= -.26565702E+04 E0= -.26562175E+04  d E =-.705343E+00
   1 F= -.26565437E+04 E0= -.26561828E+04  d E =-.721814E+00
```

| Group | A² (meV) | DFT's work (meV) | S (meV²/eV²) | D (meV²) | Mean square (meV²) | Its λ |
| --- | --- | --- | --- | --- | --- | --- |
| 1 | 0.8960 | 10.96 | 674.746 | 6.896 | 0.909 | 0.0297 |
| 2 | 2.2737 | 56.24 | 4343.743 | 12.933 | 4.740 | 0.0542 |
| 3 | 4.4901 | 249.30 | 24614.370 | 14.654 | 24.793 | 0.1819 |
| 4 | 4.2106 | 282.84 | 16132.261 | 19.798 | 16.615 | 0.1343 |
| 5 | 13.7608 | 741.37 | 33907.103 | 57.727 | 35.459 | 0.0949 |

Pattern 2. VASP's last line for each group, forward and then reversed:

```
   1 F= -.26569103E+04 E0= -.26565509E+04  d E =-.718896E+00
   1 F= -.26569201E+04 E0= -.26565617E+04  d E =-.716804E+00
   1 F= -.26568800E+04 E0= -.26565212E+04  d E =-.717458E+00
   1 F= -.26568787E+04 E0= -.26565196E+04  d E =-.718304E+00
   1 F= -.26568300E+04 E0= -.26564703E+04  d E =-.719305E+00
   1 F= -.26568276E+04 E0= -.26564691E+04  d E =-.716922E+00
   1 F= -.26567106E+04 E0= -.26563534E+04  d E =-.714306E+00
   1 F= -.26567125E+04 E0= -.26563539E+04  d E =-.717374E+00
   1 F= -.26565629E+04 E0= -.26562065E+04  d E =-.712779E+00
   1 F= -.26565580E+04 E0= -.26562005E+04  d E =-.715041E+00
```

| Group | A² (meV) | DFT's work (meV) | S (meV²/eV²) | D (meV²) | Mean square (meV²) | Its λ |
| --- | --- | --- | --- | --- | --- | --- |
| 1 | 1.9913 | 20.22 | 1618.833 | 10.326 | 1.963 | 0.0289 |
| 2 | 3.8370 | 96.86 | 7641.788 | 16.126 | 8.113 | 0.0549 |
| 3 | 3.5692 | 193.92 | 18266.231 | 7.879 | 18.298 | 0.1689 |
| 4 | 6.3039 | 430.70 | 25382.561 | 25.124 | 25.910 | 0.1399 |
| 5 | 13.7071 | 733.66 | 34772.144 | 44.352 | 35.862 | 0.0963 |

Pattern 3. VASP's last line for each group, forward and then reversed:

```
   1 F= -.26569044E+04 E0= -.26565449E+04  d E =-.718898E+00
   1 F= -.26569154E+04 E0= -.26565569E+04  d E =-.716907E+00
   1 F= -.26568864E+04 E0= -.26565281E+04  d E =-.716515E+00
   1 F= -.26568848E+04 E0= -.26565258E+04  d E =-.717867E+00
   1 F= -.26568394E+04 E0= -.26564809E+04  d E =-.717023E+00
   1 F= -.26568426E+04 E0= -.26564831E+04  d E =-.718877E+00
   1 F= -.26567050E+04 E0= -.26563467E+04  d E =-.716614E+00
   1 F= -.26567007E+04 E0= -.26563428E+04  d E =-.715809E+00
   1 F= -.26566252E+04 E0= -.26562659E+04  d E =-.718718E+00
   1 F= -.26566407E+04 E0= -.26562861E+04  d E =-.709324E+00
```

| Group | A² (meV) | DFT's work (meV) | S (meV²/eV²) | D (meV²) | Mean square (meV²) | Its λ |
| --- | --- | --- | --- | --- | --- | --- |
| 1 | 2.7661 | 33.34 | 1259.126 | 10.841 | 1.626 | 0.0172 |
| 2 | 3.4903 | 81.77 | 8454.893 | 20.805 | 9.080 | 0.0676 |
| 3 | 3.1697 | 169.86 | 16366.945 | 11.208 | 16.529 | 0.1718 |
| 4 | 6.5266 | 449.59 | 24462.683 | 23.815 | 24.943 | 0.1300 |
| 5 | 10.8769 | 587.95 | 29046.209 | 44.274 | 30.166 | 0.1021 |

Here N = 4 × 9.3471 = 37.3885 per eV, which is kept at every width. Averaged over the patterns:

| Group | r | Frequency times √r (THz) | λ at 0.05 eV | λ at 0.1 eV | λ at 0.15 eV | λ at 0.2 eV | λ at 0.3 eV |
| --- | --- | --- | --- | --- | --- | --- | --- |
| 1 | 1.276 | 1.08 | 0.0197 | 0.0239 | 0.0253 | 0.0256 | 0.0260 |
| 2 | 1.439 | 2.60 | 0.0483 | 0.0550 | 0.0589 | 0.0628 | 0.0681 |
| 3 | 1.135 | 3.64 | 0.2139 | 0.1821 | 0.1742 | 0.1768 | 0.1880 |
| 4 | 1.099 | 4.76 | 0.1561 | 0.1395 | 0.1347 | 0.1366 | 0.1460 |
| 5 | 1.015 | 6.22 | 0.1277 | 0.1102 | 0.0978 | 0.0954 | 0.1014 |
| Sum |  |  | 0.5657 | 0.5107 | 0.4909 | 0.4971 | 0.5295 |

### The coupling and the temperature

| Gaussians' width (eV) | States per eV and atom at the Fermi level | λ in 64 atoms, at a fixed density of states |
| --- | --- | --- |
| 0.05 | 1.1684 | 0.566 |
| 0.1 | 1.0552 | 0.511 |
| 0.15 | 0.9916 | 0.491 |
| 0.2 | 0.9512 | 0.497 |
| 0.3 | 0.9058 | 0.530 |

The main supercell's patterns give 0.495, 0.489 and 0.489 at 0.15 eV, and their mean is λ = 0.491. Each group's standard deviation over the patterns, as a share of its mean, is 0.28, 0.13, 0.04, 0.04 and 0.04. Times its part of λ and over √3, these give 0.0040, 0.0044, 0.0039, 0.0028 and 0.0022, which in quadrature are the sampling error. The other errors are the average's largest change over the widths at which its mesh keeps half its density of states, and the density of states' error, given above:

| Sampling | Difference from the smaller cell, its sampling included | Gaussians' width in the average | In the density of states | In quadrature |
| --- | --- | --- | --- | --- |
| 0.008 | not tested | 0.075 | 0.023 | 0.079 |

At 47.99 K for each THz the groups' frequencies are 52, 125, 175, 228 and 299 K. Weighted by their parts of λ, their logarithmic mean is ω_log = 189 K and their root mean square is ω₂ = 212 K.

Allen and Dynes's formula is Tc = f₁ f₂ (ω_log/1.2) exp[−1.04 (1 + λ)/(λ − μ* (1 + 0.62 λ))], with f₁ = [1 + (λ/(2.46 (1 + 3.8 μ*)))^(3/2)]^(1/3) and f₂ = 1 + (ω₂/ω_log − 1) λ²/(λ² + (1.82 (1 + 6.3 μ*) ω₂/ω_log)²). It is zero where the denominator isn't positive. For μ* = 0.1 the denominator is 0.360, f₁ = 1.018 and f₂ = 1.003. In K, at λ and at the two ends of its bar:

| Coulomb repulsion μ*, a setting | At λ = 0.49 | At λ = 0.41 | At λ = 0.57 |
| --- | --- | --- | --- |
| 0 | 6.9 | 4.6 | 9.4 |
| 0.1 | 2.2 | 0.95 | 3.8 |
| 0.13 | 1.3 | 0.44 | 2.5 |
| 0.16 | 0.66 | 0.15 | 1.6 |

The electrons' heat capacity is γT, with γ = (π²k²/3) × 1.1684 per eV and atom × (1 + λ) = 4.106 mJ/K² for a mole of atoms.

The density's relative error, 0.047, moves both factors, and λ's other errors come to 0.075, so γ's bar is 2.754 × √(0.075² + [0.047 × (1 + 2λ)]²) = 0.330 mJ/K².

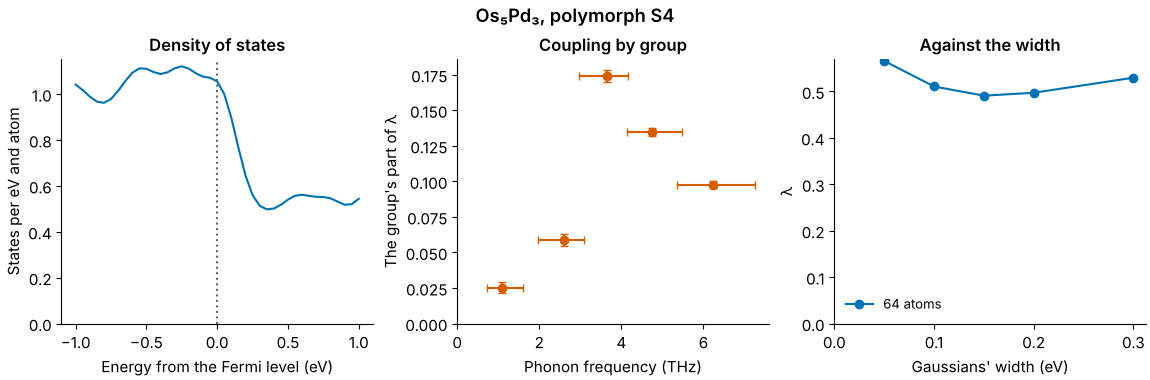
The density of states of both spins, with Gaussians of 0.1 eV (left). Each group of phonons' part of the coupling λ in the main supercell, with its range of frequencies and its sampling error (middle). The whole of λ against the width of the Gaussians that stand for the Fermi surface, at a fixed density of states (right).

### Limits

The main supercell holds 4 of the phonons' wave vectors.

A supercell of 144 atoms wasn't run, so λ's change with the cell's size is untested.

The Coulomb repulsion μ* wasn't calculated, so the temperature is given for several settings, and always with the same mean phonon.

Every mode takes its group's mean correction to the stiffness, though the coupling itself softens the modes that couple most. Using the mean therefore tends to underestimate λ, which no bar covers.

The theory is isotropic and harmonic. Spin polarisation, spin fluctuations and spin–orbit coupling are left out, and no bar covers those or the functional's error.

### Wall time and hardware

Phonons by finite displacements in PET-MAD, supercells of 144 and 64 atoms: 115 s of wall time on 16 virtual x86-64 CPUs (AMD EPYC), loading included

## Molecular dynamics of Os5Pd3, polymorph S4

Classical molecular dynamics in a learned interatomic potential, by velocity Verlet with stochastic rescaling of the velocities and of the cell, which sample the constant-temperature, constant-pressure ensemble. It asks whether the structure survives heat, where it melts, and how its atoms move. The nuclei are classical, which overstates the heat capacity and the expansion of light or stiffly bound atoms near room temperature, and understates their motion. The potential has no explicit electrons. The runs last tens of picoseconds in small boxes, so surviving them shows that nothing happens quickly, and says nothing of slow decomposition.

### The box

Relaxed again in the learned potential, the cell has 16 atoms, with a = 2.734, b = 2.734 and c = 35.197 Å, α = 90.0°, β = 90.0° and γ = 120.0°. Its volume is 14.239 Å³ per atom, 0.1% less than in r²SCAN+rVV10. This is the smallest cell with its shortest edges, and all directions below refer to it.

| Atom | Element | x | y | z |
| --- | --- | --- | --- | --- |
| 1 | Pd | 0.3333 | 0.6667 | 0.7146 |
| 2 | Pd | 0.3333 | 0.6667 | 0.5854 |
| 3 | Pd | 0.6667 | 0.3333 | 0.6501 |
| 4 | Pd | 0.0000 | 0.0000 | 0.7789 |
| 5 | Pd | 0.3333 | 0.6667 | 0.8437 |
| 6 | Pd | 0.0000 | 0.0000 | 0.9084 |
| 7 | Os | 0.6667 | 0.3333 | 0.2157 |
| 8 | Os | 0.0000 | 0.0000 | 0.0313 |
| 9 | Os | 0.6667 | 0.3333 | 0.0927 |
| 10 | Os | 0.0000 | 0.0000 | 0.1545 |
| 11 | Os | 0.6667 | 0.3333 | 0.4612 |
| 12 | Os | 0.0000 | 0.0000 | 0.2769 |
| 13 | Os | 0.6667 | 0.3333 | 0.3382 |
| 14 | Os | 0.0000 | 0.0000 | 0.4000 |
| 15 | Os | 0.0000 | 0.0000 | 0.5214 |
| 16 | Os | 0.6667 | 0.3333 | 0.9714 |

It was repeated 6×5×1 times, which gives 480 atoms and a box 11.8 Å wide at its narrowest. The time step was 3 fs, set by the lightest atom.

### Heating until it flows

Three independent runs began at 100 K and were heated at 20 K/ps at zero pressure, with the cell free to change size and shape. The first run's table has every element. Each row is a mean over 2 ps. An element's order is the projection of its 20 strongest Bragg amplitudes on those of the crystal at rest, Re Σ F(hkl) F₀(hkl)* / Σ |F₀(hkl)|². Vibration lowers it gently, and melting takes it to 0. Its move is the mean squared shift, in Å², of its atoms' mean positions since two rows before. The order counts as lost from where its mean over the atoms stays under 0.25, which sliding layers or turning groups can bring about too. The box flows from where every element's move stays over 1.5 Å².

| T (K) | Enthalpy (meV/atom) | V (Å³/atom) | Pd order | Os order | Mean order | Pd move | Os move |
| --- | --- | --- | --- | --- | --- | --- | --- |
| 120 | 0.0 | 14.271 | 0.99 | 1.00 | 0.99 | 0.00 | 0.00 |
| 160 | 10.0 | 14.283 | 0.99 | 1.00 | 0.99 | 0.00 | 0.00 |
| 199 | 20.9 | 14.294 | 0.99 | 0.99 | 0.99 | 0.00 | 0.00 |
| 239 | 30.6 | 14.309 | 0.99 | 0.99 | 0.99 | 0.00 | 0.00 |
| 279 | 40.3 | 14.318 | 0.98 | 0.99 | 0.99 | 0.00 | 0.00 |
| 319 | 51.2 | 14.332 | 0.98 | 0.99 | 0.99 | 0.00 | 0.00 |
| 358 | 62.4 | 14.344 | 0.98 | 0.99 | 0.99 | 0.00 | 0.00 |
| 398 | 72.8 | 14.358 | 0.98 | 0.99 | 0.98 | 0.00 | 0.00 |
| 438 | 85.0 | 14.387 | 0.97 | 0.98 | 0.98 | 0.00 | 0.00 |
| 478 | 93.3 | 14.393 | 0.97 | 0.99 | 0.98 | 0.00 | 0.00 |
| 518 | 105.9 | 14.398 | 0.97 | 0.98 | 0.98 | 0.00 | 0.00 |
| 557 | 111.5 | 14.390 | 0.97 | 0.98 | 0.97 | 0.00 | 0.00 |
| 597 | 120.1 | 14.421 | 0.97 | 0.98 | 0.98 | 0.00 | 0.00 |
| 637 | 138.7 | 14.435 | 0.96 | 0.98 | 0.97 | 0.00 | 0.00 |
| 677 | 147.7 | 14.449 | 0.96 | 0.98 | 0.97 | 0.00 | 0.00 |
| 716 | 155.4 | 14.467 | 0.96 | 0.98 | 0.97 | 0.00 | 0.00 |
| 756 | 172.2 | 14.469 | 0.95 | 0.97 | 0.97 | 0.00 | 0.00 |
| 796 | 176.6 | 14.482 | 0.95 | 0.97 | 0.96 | 0.00 | 0.00 |
| 836 | 184.7 | 14.489 | 0.95 | 0.97 | 0.96 | 0.00 | 0.00 |
| 876 | 202.3 | 14.520 | 0.94 | 0.97 | 0.96 | 0.00 | 0.00 |
| 915 | 207.6 | 14.516 | 0.94 | 0.97 | 0.96 | 0.00 | 0.00 |
| 955 | 219.6 | 14.546 | 0.94 | 0.97 | 0.96 | 0.00 | 0.00 |
| 995 | 229.6 | 14.521 | 0.94 | 0.97 | 0.96 | 0.00 | 0.00 |
| 1035 | 245.5 | 14.570 | 0.94 | 0.96 | 0.95 | 0.00 | 0.00 |
| 1074 | 246.3 | 14.578 | 0.93 | 0.96 | 0.95 | 0.00 | 0.00 |
| 1114 | 262.8 | 14.608 | 0.92 | 0.96 | 0.94 | 0.00 | 0.00 |
| 1154 | 274.2 | 14.601 | 0.91 | 0.96 | 0.94 | 0.00 | 0.00 |
| 1194 | 293.9 | 14.628 | 0.91 | 0.96 | 0.94 | 0.00 | 0.00 |
| 1234 | 308.1 | 14.665 | 0.91 | 0.95 | 0.94 | 0.00 | 0.00 |
| 1273 | 316.0 | 14.663 | 0.92 | 0.95 | 0.94 | 0.00 | 0.00 |
| 1313 | 322.4 | 14.683 | 0.91 | 0.96 | 0.94 | 0.00 | 0.00 |
| 1353 | 331.6 | 14.683 | 0.90 | 0.95 | 0.93 | 0.00 | 0.00 |
| 1393 | 354.3 | 14.697 | 0.90 | 0.94 | 0.93 | 0.00 | 0.00 |
| 1433 | 350.7 | 14.702 | 0.89 | 0.95 | 0.93 | 0.01 | 0.00 |
| 1472 | 371.2 | 14.738 | 0.90 | 0.95 | 0.93 | 0.01 | 0.00 |
| 1512 | 384.1 | 14.750 | 0.90 | 0.94 | 0.92 | 0.00 | 0.00 |
| 1552 | 386.2 | 14.785 | 0.89 | 0.94 | 0.92 | 0.01 | 0.00 |
| 1592 | 404.2 | 14.778 | 0.89 | 0.93 | 0.92 | 0.00 | 0.00 |
| 1631 | 406.4 | 14.782 | 0.88 | 0.94 | 0.92 | 0.01 | 0.00 |
| 1671 | 418.6 | 14.819 | 0.87 | 0.94 | 0.92 | 0.00 | 0.00 |
| 1711 | 436.5 | 14.839 | 0.86 | 0.94 | 0.91 | 0.01 | 0.00 |
| 1751 | 446.5 | 14.856 | 0.85 | 0.92 | 0.90 | 0.01 | 0.00 |
| 1791 | 460.8 | 14.875 | 0.84 | 0.92 | 0.89 | 0.01 | 0.00 |
| 1830 | 466.8 | 14.886 | 0.84 | 0.93 | 0.90 | 0.01 | 0.00 |
| 1870 | 470.9 | 14.889 | 0.84 | 0.92 | 0.89 | 0.03 | 0.01 |
| 1910 | 501.4 | 14.921 | 0.81 | 0.92 | 0.88 | 0.01 | 0.00 |
| 1950 | 521.2 | 14.957 | 0.76 | 0.90 | 0.85 | 0.06 | 0.01 |
| 1989 | 514.5 | 14.943 | 0.82 | 0.93 | 0.89 | 0.01 | 0.00 |
| 2029 | 518.8 | 14.971 | 0.84 | 0.91 | 0.88 | 0.06 | 0.02 |
| 2069 | 533.4 | 14.957 | 0.84 | 0.92 | 0.89 | 0.01 | 0.00 |
| 2109 | 555.6 | 15.011 | 0.83 | 0.91 | 0.88 | 0.01 | 0.00 |
| 2149 | 546.7 | 14.973 | 0.83 | 0.92 | 0.89 | 0.01 | 0.00 |
| 2188 | 589.7 | 15.069 | 0.80 | 0.91 | 0.87 | 0.01 | 0.01 |
| 2228 | 599.8 | 15.068 | 0.76 | 0.91 | 0.86 | 0.02 | 0.00 |
| 2268 | 607.0 | 15.077 | 0.76 | 0.89 | 0.84 | 0.03 | 0.01 |
| 2308 | 626.0 | 15.111 | 0.67 | 0.86 | 0.79 | 0.14 | 0.02 |
| 2347 | 613.9 | 15.111 | 0.54 | 0.84 | 0.73 | 0.47 | 0.07 |
| 2387 | 631.9 | 15.125 | 0.49 | 0.80 | 0.68 | 0.13 | 0.02 |
| 2427 | 641.3 | 15.138 | 0.50 | 0.84 | 0.71 | 0.14 | 0.03 |
| 2467 | 687.9 | 15.277 | 0.31 | 0.74 | 0.58 | 0.32 | 0.11 |
| 2507 | 697.8 | 15.281 | 0.35 | 0.74 | 0.60 | 0.55 | 0.04 |
| 2546 | 700.4 | 15.286 | 0.33 | 0.79 | 0.61 | 0.57 | 0.02 |
| 2586 | 730.9 | 15.358 | 0.49 | 0.88 | 0.73 | 1.03 | 0.09 |
| 2626 | 736.8 | 15.302 | 0.47 | 0.86 | 0.71 | 0.84 | 0.07 |
| 2666 | 748.5 | 15.370 | 0.49 | 0.85 | 0.71 | 0.22 | 0.01 |
| 2705 | 724.9 | 15.269 | 0.37 | 0.74 | 0.60 | 0.55 | 0.04 |
| 2745 | 738.4 | 15.318 | 0.39 | 0.70 | 0.58 | 0.23 | 0.05 |
| 2785 | 798.0 | 15.565 | 0.22 | 0.69 | 0.52 | 1.26 | 0.03 |
| 2825 | 851.1 | 15.822 | 0.11 | 0.73 | 0.50 | 3.82 | 0.05 |
| 2865 | 885.8 | 16.037 | 0.00 | 0.67 | 0.42 | 9.61 | 0.07 |
| 2904 | 905.6 | 16.034 | 0.05 | 0.64 | 0.42 | 11.18 | 0.05 |
| 2944 | 900.7 | 15.982 | 0.04 | 0.54 | 0.35 | 13.61 | 0.12 |
| 2984 | 928.6 | 16.072 | 0.03 | 0.55 | 0.35 | 18.03 | 0.10 |
| 3024 | 946.4 | 16.149 | 0.04 | 0.49 | 0.32 | 17.77 | 0.01 |
| 3064 | 960.4 | 16.099 | 0.03 | 0.53 | 0.34 | 18.17 | 0.08 |
| 3103 | 949.6 | 16.027 | 0.02 | 0.47 | 0.30 | 20.15 | 0.28 |
| 3143 | 1025.8 | 16.347 | 0.03 | 0.54 | 0.35 | 18.27 | 0.58 |
| 3183 | 1047.7 | 16.376 | 0.01 | 0.60 | 0.38 | 21.50 | 0.09 |
| 3223 | 1011.2 | 16.188 | 0.07 | 0.72 | 0.48 | 24.24 | 0.35 |
| 3262 | 1014.7 | 16.241 | 0.02 | 0.65 | 0.41 | 20.58 | 0.34 |
| 3302 | 1000.2 | 16.185 | 0.02 | 0.55 | 0.35 | 20.48 | 0.10 |
| 3342 | 1046.9 | 16.264 | 0.02 | 0.54 | 0.35 | 19.36 | 0.11 |
| 3382 | 1087.6 | 16.401 | 0.04 | 0.58 | 0.38 | 18.09 | 0.30 |
| 3422 | 1119.1 | 16.491 | 0.05 | 0.42 | 0.28 | 22.01 | 0.66 |
| 3461 | 1091.1 | 16.377 | 0.04 | 0.33 | 0.22 | 27.79 | 1.11 |
| 3501 | 1161.9 | 16.609 | 0.03 | 0.35 | 0.23 | 24.36 | 0.80 |
| 3541 | 1173.0 | 16.520 | 0.02 | 0.36 | 0.23 | 20.61 | 1.34 |
| 3581 | 1165.5 | 16.492 | 0.02 | 0.36 | 0.23 | 26.65 | 1.37 |
| 3620 | 1186.9 | 16.570 | 0.05 | 0.43 | 0.29 | 32.64 | 1.21 |
| 3660 | 1231.4 | 16.641 | 0.04 | 0.49 | 0.32 | 31.93 | 1.81 |
| 3700 | 1289.7 | 16.803 | 0.04 | 0.43 | 0.28 | 34.27 | 2.36 |
| 3740 | 1297.1 | 16.745 | 0.06 | 0.43 | 0.29 | 29.07 | 2.43 |
| 3780 | 1330.6 | 16.914 | 0.06 | 0.35 | 0.24 | 24.74 | 2.99 |
| 3819 | 1370.2 | 16.992 | 0.03 | 0.22 | 0.15 | 24.27 | 3.90 |

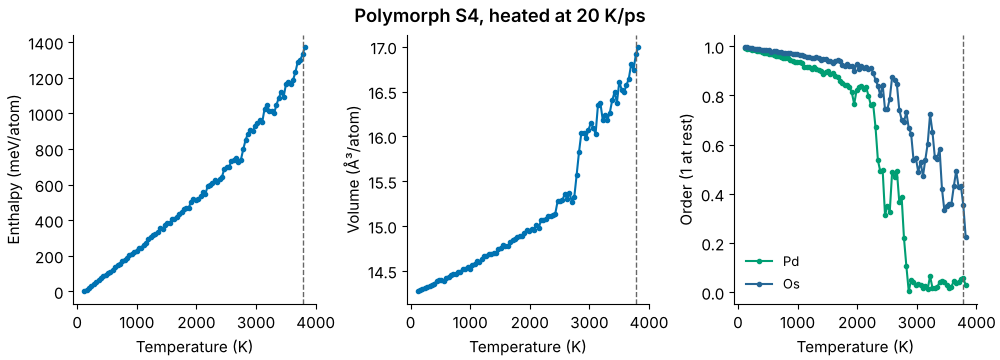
The enthalpy (from the first point), volume and each element's order as polymorph S4 is heated at 20 K/ps in the learned potential. The dashed line, at 3780 K, is where the order's mean over the atoms falls under 0.25 for good.

Heated at 20 K/ps, the crystal lost its order at about 3780 K, and all its atoms flowed from about 3660 K. A perfect crystal with no surface superheats at this rate, so it would melt below where it flowed.



The crystal lost its order within picoseconds at 2670 K, where it was to be set beside its melt. So there is no melting point, and the heating gives only an upper bound on where this structure survives.

### Runs at fixed temperatures

Independent runs began from the crystal at rest. Each settled for 10 ps and was measured for 20 ps at zero pressure, and then ran for 20 ps in its mean cell with a weak thermostat, so that the vibrations are undisturbed. The temperatures were chosen from the runs above. The enthalpy is measured from the crystal at rest, and errors are from five blocks.

| T set (K) | T found (K) | Enthalpy (meV/atom) | V (Å³/atom) | a (Å) | b (Å) | c (Å) | α (°) | β (°) | γ (°) |
| --- | --- | --- | --- | --- | --- | --- | --- | --- | --- |
| 300 | 299 | 77.9 ± 0.5 | 14.329 ± 0.001 | 2.739 ± 0.001 | 2.738 ± 0.001 | 35.301 ± 0.007 | 89.97 ± 0.03 | 90.04 ± 0.04 | 119.99 ± 0.01 |
| 975 | 966 | 256.5 ± 2.6 | 14.555 ± 0.006 | 2.749 ± 0.001 | 2.751 ± 0.001 | 35.550 ± 0.014 | 90.03 ± 0.07 | 89.99 ± 0.06 | 119.97 ± 0.02 |
| 1650 | 1631 | 442.7 ± 2.5 | 14.805 ± 0.006 | 2.762 ± 0.001 | 2.765 ± 0.001 | 35.838 ± 0.022 | 89.87 ± 0.12 | 90.16 ± 0.06 | 120.03 ± 0.03 |
| 2300 | 2309 | 644.3 ± 2.0 | 15.105 ± 0.006 | 2.778 ± 0.001 | 2.779 ± 0.001 | 36.243 ± 0.032 | 87.65 ± 0.05 | 93.03 ± 0.50 | 120.07 ± 0.04 |
| 2975 | 2930 | 943.6 ± 4.5 | 15.995 ± 0.006 | 2.776 ± 0.002 | 2.773 ± 0.003 | 38.747 ± 0.065 | 83.10 ± 0.68 | 92.46 ± 0.89 | 120.07 ± 0.05 |

A run that is still changing shows a drift. These are successive tenths of each measured stretch, as the enthalpy in meV per atom and V in Å³ per atom.

| Tenth | 300 K | 975 K | 1650 K | 2300 K | 2975 K |
| --- | --- | --- | --- | --- | --- |
| 1 | 78.5, 14.332 | 259.1, 14.568 | 445.4, 14.782 | 643.1, 15.069 | 943.0, 15.963 |
| 2 | 79.3, 14.332 | 252.5, 14.549 | 441.3, 14.817 | 647.6, 15.113 | 940.8, 16.003 |
| 3 | 77.9, 14.330 | 249.7, 14.541 | 445.6, 14.819 | 644.5, 15.131 | 941.9, 15.990 |
| 4 | 79.4, 14.322 | 254.8, 14.543 | 443.3, 14.814 | 642.7, 15.072 | 952.3, 16.030 |
| 5 | 78.6, 14.328 | 266.1, 14.570 | 434.3, 14.781 | 628.7, 15.077 | 927.1, 15.972 |
| 6 | 78.6, 14.329 | 255.5, 14.566 | 436.9, 14.786 | 649.1, 15.130 | 940.2, 16.006 |
| 7 | 77.9, 14.334 | 249.9, 14.540 | 446.2, 14.797 | 652.2, 15.134 | 951.0, 16.006 |
| 8 | 75.8, 14.327 | 249.6, 14.537 | 454.7, 14.824 | 633.0, 15.122 | 966.8, 16.010 |
| 9 | 77.5, 14.336 | 261.0, 14.563 | 445.7, 14.814 | 655.3, 15.119 | 925.6, 15.951 |
| 10 | 75.1, 14.319 | 266.9, 14.574 | 433.2, 14.817 | 646.5, 15.088 | 947.4, 16.015 |

Straight lines were put through the runs at 300, 975 and 1650 K. They take the two coldest runs, and further ones for as long as the framework stands, no element diffuses and the relaxed frame stays within 3 meV per atom of the coldest's (below). A line's slope is Σ (T − T̄) y / Σ (T − T̄)², where T is the temperature found and Σ (T − T̄)² = 887113 K². With y = ln V, the volume's expansion is 21.784/887113 = 25 ± 1 × 10⁻⁶/K. The same for a, b and c gives 6 ± 1, 7 ± 1 and 11 ± 1 × 10⁻⁶/K. With y the enthalpy in meV, the heat capacity is 242954/887113 = 0.2739 meV/K per atom, or 3.18 ± 0.04 k. The errors are from the blocks' errors, or from the points' scatter about the line where that is larger. These are means over that range with classical nuclei, and a classical harmonic crystal has exactly 3 k.

### Whether it survives

The last frame of each run was relaxed at 0 K, cell and all. A crystal that only vibrated returns to its starting energy, one that gathered defects ends above it, and an end below it is a lower structure or distortion that this box can hold. The framework counts as standing if the order's mean over the atoms is over 0.2 and some element's is over 0.3.

| T (K) | Pd order | Os order | Mean order | Relaxed energy (meV/atom) | Relaxed V (Å³/atom) | Atoms off their sites |
| --- | --- | --- | --- | --- | --- | --- |
| 300 | 0.98 | 0.99 | 0.99 | 0.0 | 14.238 | 0 |
| 975 | 0.93 | 0.97 | 0.96 | 0.0 | 14.239 | 0 |
| 1650 | 0.87 | 0.94 | 0.91 | 0.0 | 14.239 | 0 |
| 2300 | 0.38 | 0.72 | 0.59 | -3.1 | 14.230 | 150 Pd, 90 Os |
| 2975 | 0.03 | 0.34 | 0.22 | 4.5 | 14.240 | 168 Pd, 2 Os |

The framework stood for 50 ps at 300, 975, 1650, 2300 and 2975 K. Relaxed at 0 K, the last frame from 300, 975 and 1650 K returned to the starting structure. That from 2300 K ended 3.1 meV per atom below the starting structure, with 240 atoms more than 0.7 Å from any starting site of their element. That from 2975 K ended 4.5 meV per atom above the starting structure, with 170 atoms more than 0.7 Å from any starting site of their element. Pd diffused through the standing framework at 2975 K, with D = 9.9 × 10⁻⁵ cm²/s at 2975 K. Pd changed place at 2300 K without travelling far, whether by hops, by groups that turn or by a part that slid.

### Thermal motion

The atoms' paths were followed over the last 40 ps of each run.

The mean squared displacement of Pd, in Å²:

| Time (ps) | 300 K | 975 K | 1650 K | 2300 K | 2975 K |
| --- | --- | --- | --- | --- | --- |
| 0.05 | 0.015 | 0.049 | 0.084 | 0.120 | 0.157 |
| 0.10 | 0.034 | 0.116 | 0.204 | 0.304 | 0.444 |
| 0.15 | 0.035 | 0.127 | 0.240 | 0.390 | 0.706 |
| 0.26 | 0.028 | 0.107 | 0.218 | 0.418 | 1.193 |
| 0.46 | 0.030 | 0.110 | 0.219 | 0.428 | 2.119 |
| 0.77 | 0.031 | 0.120 | 0.228 | 0.460 | 3.511 |
| 1.33 | 0.026 | 0.099 | 0.206 | 0.503 | 6.206 |
| 2.29 | 0.030 | 0.111 | 0.228 | 0.521 | 10.940 |
| 3.98 | 0.029 | 0.106 | 0.222 | 0.653 | 19.311 |
| 6.02 | 0.031 | 0.103 | 0.209 | 0.851 | 29.642 |
| 8.01 | 0.025 | 0.114 | 0.206 | 1.044 | 40.357 |
| 10.00 | 0.028 | 0.103 | 0.216 | 1.181 | 51.819 |
| 11.98 | 0.027 | 0.105 | 0.213 | 1.418 | 64.291 |
| 13.97 | 0.030 | 0.110 | 0.214 | 1.495 | 77.151 |
| 16.01 | 0.028 | 0.106 | 0.204 | 1.649 | 90.291 |

The mean squared displacement of Os, in Å²:

| Time (ps) | 300 K | 975 K | 1650 K | 2300 K | 2975 K |
| --- | --- | --- | --- | --- | --- |
| 0.05 | 0.008 | 0.027 | 0.046 | 0.066 | 0.086 |
| 0.10 | 0.017 | 0.058 | 0.102 | 0.151 | 0.207 |
| 0.15 | 0.013 | 0.048 | 0.091 | 0.146 | 0.225 |
| 0.26 | 0.011 | 0.037 | 0.065 | 0.101 | 0.184 |
| 0.46 | 0.012 | 0.042 | 0.079 | 0.124 | 0.213 |
| 0.77 | 0.012 | 0.044 | 0.084 | 0.131 | 0.231 |
| 1.33 | 0.011 | 0.039 | 0.075 | 0.130 | 0.247 |
| 2.29 | 0.013 | 0.044 | 0.082 | 0.125 | 0.270 |
| 3.98 | 0.011 | 0.042 | 0.081 | 0.137 | 0.303 |
| 6.02 | 0.012 | 0.042 | 0.077 | 0.148 | 0.340 |
| 8.01 | 0.011 | 0.046 | 0.072 | 0.153 | 0.370 |
| 10.00 | 0.012 | 0.041 | 0.081 | 0.147 | 0.374 |
| 11.98 | 0.012 | 0.043 | 0.080 | 0.147 | 0.398 |
| 13.97 | 0.013 | 0.042 | 0.081 | 0.152 | 0.416 |
| 16.01 | 0.011 | 0.044 | 0.077 | 0.153 | 0.400 |

U is the variance of an atom's position along one direction, for the atoms that kept to one site, with their mean position over each picosecond within 1 Å of it, and B = 8π²U is the thermal factor that diffraction would measure. Their errors are from the scatter among copies of one site, and from how far the run was off its temperature, and are doubled, since the copies don't move independently. The counts and the furthest move compare an atom's mean position in the last picosecond with that in the first, so they leave out vibration and fast turning. D is a sixth of the slope of the mean squared displacement, between a tenth and four tenths of the run. It is resolved if it's over three times its error, from resampling the atoms, and ten atoms went beyond 2 Å, or if it's over twice its error and five went beyond 6 Å. The element then diffuses if two went beyond 6 Å, and otherwise D is an upper limit. Short of that, it changes place if any atom went beyond 2 Å, and strays if over a quarter of its atoms didn't keep to one site. Otherwise it vibrates, off its site if half its atoms ended over 0.5 Å from any.

| T (K) | Element | Atoms | Kept one site | Median from a site (Å) | U (Å²) | B (Å²) | Over 2 Å | Over 6 Å | Furthest (Å) | D (cm²/s) | Verdict |
| --- | --- | --- | --- | --- | --- | --- | --- | --- | --- | --- | --- |
| 300 | Pd | 180 | 180 | 0.02 | 0.0047 ± 0.0001 | 0.37 ± 0.01 | 0 | 0 | 0.0 | not resolved | vibrates |
| 300 | Os | 300 | 300 | 0.01 | 0.0019 ± 0.0001 | 0.15 ± 0.01 | 0 | 0 | 0.0 | not resolved | vibrates |
| 975 | Pd | 180 | 180 | 0.04 | 0.0176 ± 0.0003 | 1.39 ± 0.03 | 0 | 0 | 0.1 | not resolved | vibrates |
| 975 | Os | 300 | 300 | 0.03 | 0.0070 ± 0.0001 | 0.55 ± 0.01 | 0 | 0 | 0.1 | not resolved | vibrates |
| 1650 | Pd | 180 | 180 | 0.09 | 0.0354 ± 0.0008 | 2.80 ± 0.07 | 0 | 0 | 0.2 | not resolved | vibrates |
| 1650 | Os | 300 | 300 | 0.05 | 0.0130 ± 0.0003 | 1.02 ± 0.02 | 0 | 0 | 0.1 | not resolved | vibrates |
| 2300 | Pd | 180 | 3 | 0.81 | none | none | 60 | 0 | 3.1 | at most 1.38e-6 ± 1.28e-7 | changes place |
| 2300 | Os | 300 | 300 | 0.35 | 0.0234 ± 0.0002 | 1.84 ± 0.02 | 0 | 0 | 0.3 | not resolved | vibrates |
| 2975 | Pd | 180 | 0 | 1.23 | none | none | 180 | 171 | 34.9 | 9.88e-5 ± 4.82e-6 | diffuses |
| 2975 | Os | 300 | 150 | 0.75 | 0.0363 ± 0.0011 | 2.87 ± 0.09 | 2 | 0 | 3.0 | not resolved | changes place |

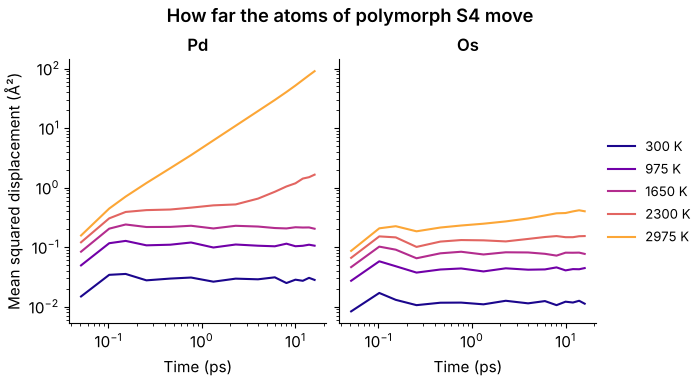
Each element's mean squared displacement against time in polymorph S4, with no defects put in. A level line is bounded motion, such as vibration or a group's turning, and one that keeps rising is hopping, diffusion or the sliding of layers or chains.

### Radial distributions

g(r) is the density of one element's atoms at a distance r from another's, over their mean density. It was gathered in the mean cell in steps of 0.05 Å, and is printed in steps of 0.1 Å from the first that isn't empty.

At 300 K:

| r (Å) | Pd–Pd | Pd–Os | Os–Os |
| --- | --- | --- | --- |
| 2.55 | 0.61 | 0.03 | 1.21 |
| 2.65 | 10.06 | 0.65 | 12.00 |
| 2.75 | 21.51 | 1.31 | 13.32 |
| 2.85 | 10.38 | 0.42 | 1.82 |
| 2.95 | 1.41 | 0.02 | 0.03 |
| 3.05 | 0.07 | 0 | 0 |
| 3.15 | 0 | 0 | 0 |
| 3.25 | 0 | 0 | 0 |
| 3.35 | 0 | 0 | 0 |
| 3.45 | 0 | 0 | 0 |
| 3.55 | 0.01 | 0 | 0 |
| 3.65 | 0.14 | 0.01 | 0.09 |
| 3.75 | 1.25 | 0.18 | 2.06 |
| 3.85 | 3.68 | 0.58 | 3.94 |
| 3.95 | 3.57 | 0.38 | 0.63 |
| 4.05 | 1.21 | 0.05 | 0.01 |
| 4.15 | 0.13 | 0.01 | 0.04 |
| 4.25 | 0 | 0.04 | 0.54 |
| 4.35 | 0.02 | 0.09 | 0.84 |
| 4.45 | 0.28 | 0.03 | 0.14 |
| 4.55 | 1.43 | 0.13 | 0.31 |
| 4.65 | 5.45 | 0.73 | 4.89 |
| 4.75 | 9.71 | 1.24 | 7.44 |
| 4.85 | 5.98 | 0.63 | 1.11 |
| 4.95 | 1.29 | 0.11 | 0.20 |
| 5.05 | 0.12 | 0.22 | 2.49 |
| 5.15 | 0.44 | 0.36 | 3.53 |
| 5.25 | 2.10 | 0.12 | 0.49 |
| 5.35 | 3.73 | 0.18 | 0.29 |
| 5.45 | 4.06 | 0.34 | 2.15 |
| 5.55 | 2.45 | 0.28 | 1.16 |
| 5.65 | 0.62 | 0.09 | 0.04 |
| 5.75 | 0.07 | 0.01 | 0 |
| 5.85 | 0.05 | 0.01 | 0 |

At 975 K:

| r (Å) | Pd–Pd | Pd–Os | Os–Os |
| --- | --- | --- | --- |
| 2.35 | 0.05 | 0 | 0 |
| 2.45 | 0.83 | 0.03 | 0.32 |
| 2.55 | 4.18 | 0.21 | 3.22 |
| 2.65 | 9.71 | 0.60 | 9.40 |
| 2.75 | 11.99 | 0.77 | 9.98 |
| 2.85 | 9.43 | 0.54 | 4.55 |
| 2.95 | 5.05 | 0.23 | 1.00 |
| 3.05 | 2.05 | 0.06 | 0.13 |
| 3.15 | 0.67 | 0.01 | 0.01 |
| 3.25 | 0.17 | 0 | 0 |
| 3.35 | 0.06 | 0 | 0 |
| 3.45 | 0.12 | 0 | 0 |
| 3.55 | 0.29 | 0.02 | 0.06 |
| 3.65 | 0.74 | 0.08 | 0.51 |
| 3.75 | 1.40 | 0.21 | 1.77 |
| 3.85 | 2.00 | 0.33 | 2.51 |
| 3.95 | 2.15 | 0.31 | 1.50 |
| 4.05 | 1.72 | 0.19 | 0.40 |
| 4.15 | 0.99 | 0.08 | 0.19 |
| 4.25 | 0.51 | 0.05 | 0.43 |
| 4.35 | 0.48 | 0.07 | 0.55 |
| 4.45 | 1.12 | 0.11 | 0.48 |
| 4.55 | 2.51 | 0.29 | 1.29 |
| 4.65 | 4.35 | 0.57 | 3.74 |
| 4.75 | 5.36 | 0.75 | 4.98 |
| 4.85 | 4.97 | 0.64 | 3.02 |
| 4.95 | 3.34 | 0.43 | 1.41 |
| 5.05 | 1.90 | 0.29 | 1.91 |
| 5.15 | 1.47 | 0.26 | 2.38 |
| 5.25 | 1.88 | 0.23 | 1.50 |
| 5.35 | 2.55 | 0.22 | 0.91 |
| 5.45 | 2.93 | 0.23 | 1.29 |
| 5.55 | 2.44 | 0.22 | 1.22 |
| 5.65 | 1.59 | 0.15 | 0.50 |
| 5.75 | 0.93 | 0.10 | 0.10 |
| 5.85 | 0.75 | 0.12 | 0.11 |

At 1650 K:

| r (Å) | Pd–Pd | Pd–Os | Os–Os |
| --- | --- | --- | --- |
| 2.25 | 0.04 | 0 | 0 |
| 2.35 | 0.39 | 0.01 | 0.08 |
| 2.45 | 2.02 | 0.08 | 0.87 |
| 2.55 | 5.20 | 0.28 | 3.92 |
| 2.65 | 8.17 | 0.51 | 7.74 |
| 2.75 | 9.01 | 0.56 | 8.18 |
| 2.85 | 7.83 | 0.50 | 5.18 |
| 2.95 | 5.33 | 0.29 | 2.11 |
| 3.05 | 3.25 | 0.14 | 0.61 |
| 3.15 | 1.71 | 0.05 | 0.12 |
| 3.25 | 0.88 | 0.02 | 0.02 |
| 3.35 | 0.46 | 0.01 | 0.01 |
| 3.45 | 0.36 | 0.02 | 0.03 |
| 3.55 | 0.52 | 0.05 | 0.21 |
| 3.65 | 0.78 | 0.10 | 0.68 |
| 3.75 | 1.17 | 0.19 | 1.45 |
| 3.85 | 1.47 | 0.24 | 1.88 |
| 3.95 | 1.63 | 0.25 | 1.52 |
| 4.05 | 1.50 | 0.19 | 0.82 |
| 4.15 | 1.25 | 0.14 | 0.42 |
| 4.25 | 1.04 | 0.09 | 0.39 |
| 4.35 | 1.13 | 0.10 | 0.51 |
| 4.45 | 1.62 | 0.17 | 0.74 |
| 4.55 | 2.52 | 0.30 | 1.59 |
| 4.65 | 3.41 | 0.47 | 3.03 |
| 4.75 | 4.04 | 0.57 | 3.88 |
| 4.85 | 4.03 | 0.57 | 3.31 |
| 4.95 | 3.47 | 0.47 | 2.25 |
| 5.05 | 2.75 | 0.37 | 1.93 |
| 5.15 | 2.19 | 0.31 | 1.98 |
| 5.25 | 2.18 | 0.26 | 1.67 |
| 5.35 | 2.28 | 0.23 | 1.29 |
| 5.45 | 2.34 | 0.22 | 1.19 |
| 5.55 | 2.21 | 0.20 | 1.07 |
| 5.65 | 1.86 | 0.17 | 0.70 |
| 5.75 | 1.50 | 0.16 | 0.32 |
| 5.85 | 1.27 | 0.19 | 0.28 |

At 2300 K:

| r (Å) | Pd–Pd | Pd–Os | Os–Os |
| --- | --- | --- | --- |
| 2.15 | 0.01 | 0 | 0 |
| 2.25 | 0.21 | 0.01 | 0.03 |
| 2.35 | 1.11 | 0.03 | 0.26 |
| 2.45 | 3.02 | 0.13 | 1.45 |
| 2.55 | 5.45 | 0.29 | 4.12 |
| 2.65 | 6.86 | 0.43 | 6.67 |
| 2.75 | 7.10 | 0.47 | 6.97 |
| 2.85 | 6.19 | 0.42 | 5.06 |
| 2.95 | 4.78 | 0.29 | 2.79 |
| 3.05 | 3.55 | 0.19 | 1.20 |
| 3.15 | 2.41 | 0.10 | 0.44 |
| 3.25 | 1.71 | 0.06 | 0.13 |
| 3.35 | 1.25 | 0.04 | 0.05 |
| 3.45 | 0.96 | 0.04 | 0.10 |
| 3.55 | 0.89 | 0.07 | 0.31 |
| 3.65 | 0.91 | 0.11 | 0.70 |
| 3.75 | 1.05 | 0.15 | 1.24 |
| 3.85 | 1.12 | 0.19 | 1.53 |
| 3.95 | 1.21 | 0.20 | 1.40 |
| 4.05 | 1.31 | 0.18 | 1.01 |
| 4.15 | 1.29 | 0.16 | 0.65 |
| 4.25 | 1.45 | 0.14 | 0.50 |
| 4.35 | 1.66 | 0.16 | 0.57 |
| 4.45 | 2.02 | 0.21 | 0.90 |
| 4.55 | 2.44 | 0.30 | 1.63 |
| 4.65 | 2.88 | 0.38 | 2.61 |
| 4.75 | 3.19 | 0.46 | 3.22 |
| 4.85 | 3.24 | 0.47 | 3.17 |
| 4.95 | 3.10 | 0.44 | 2.69 |
| 5.05 | 2.88 | 0.40 | 2.19 |
| 5.15 | 2.61 | 0.34 | 1.95 |
| 5.25 | 2.38 | 0.31 | 1.70 |
| 5.35 | 2.27 | 0.28 | 1.42 |
| 5.45 | 2.12 | 0.24 | 1.22 |
| 5.55 | 2.03 | 0.21 | 1.04 |
| 5.65 | 1.90 | 0.20 | 0.79 |
| 5.75 | 1.79 | 0.19 | 0.53 |
| 5.85 | 1.69 | 0.22 | 0.46 |
| 5.95 | 1.59 | 0.27 | 0.63 |

At 2975 K:

| r (Å) | Pd–Pd | Pd–Os | Os–Os |
| --- | --- | --- | --- |
| 2.05 | 0.01 | 0 | 0 |
| 2.15 | 0.08 | 0 | 0 |
| 2.25 | 0.60 | 0.02 | 0.07 |
| 2.35 | 1.95 | 0.10 | 0.56 |
| 2.45 | 3.59 | 0.19 | 2.13 |
| 2.55 | 4.78 | 0.30 | 4.39 |
| 2.65 | 5.13 | 0.33 | 6.17 |
| 2.75 | 4.91 | 0.30 | 6.21 |
| 2.85 | 4.20 | 0.28 | 4.89 |
| 2.95 | 3.49 | 0.22 | 3.08 |
| 3.05 | 2.98 | 0.19 | 1.66 |
| 3.15 | 2.55 | 0.15 | 0.80 |
| 3.25 | 2.13 | 0.13 | 0.36 |
| 3.35 | 1.93 | 0.12 | 0.20 |
| 3.45 | 1.68 | 0.12 | 0.24 |
| 3.55 | 1.49 | 0.12 | 0.45 |
| 3.65 | 1.50 | 0.12 | 0.76 |
| 3.75 | 1.38 | 0.13 | 1.11 |
| 3.85 | 1.38 | 0.14 | 1.34 |
| 3.95 | 1.39 | 0.15 | 1.31 |
| 4.05 | 1.50 | 0.15 | 1.03 |
| 4.15 | 1.59 | 0.18 | 0.81 |
| 4.25 | 1.70 | 0.18 | 0.69 |
| 4.35 | 1.77 | 0.21 | 0.79 |
| 4.45 | 1.93 | 0.24 | 1.20 |
| 4.55 | 2.10 | 0.28 | 1.87 |
| 4.65 | 2.17 | 0.30 | 2.58 |
| 4.75 | 2.27 | 0.30 | 3.00 |
| 4.85 | 2.37 | 0.32 | 2.94 |
| 4.95 | 2.41 | 0.33 | 2.60 |
| 5.05 | 2.44 | 0.33 | 2.23 |
| 5.15 | 2.39 | 0.31 | 2.00 |
| 5.25 | 2.31 | 0.30 | 1.81 |
| 5.35 | 2.22 | 0.29 | 1.66 |
| 5.45 | 2.19 | 0.28 | 1.44 |
| 5.55 | 2.09 | 0.27 | 1.19 |
| 5.65 | 1.98 | 0.25 | 0.92 |
| 5.75 | 1.92 | 0.25 | 0.72 |
| 5.85 | 1.81 | 0.25 | 0.65 |

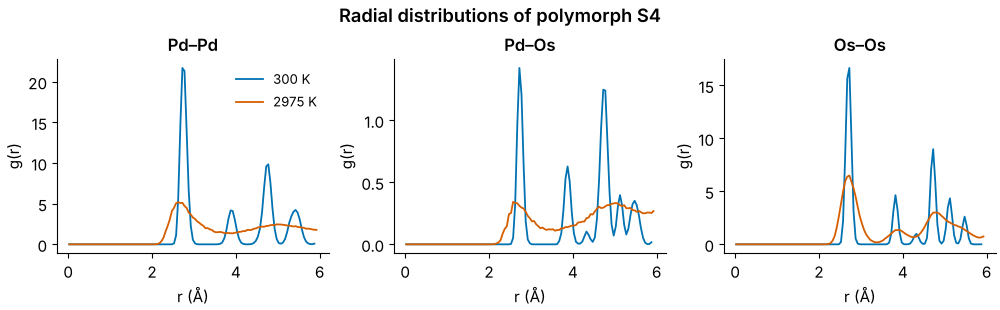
The radial distribution of each pair of elements in polymorph S4, at 300 and 2975 K.

The number of neighbours is the integral of 4πr²ρ g(r) out to the minimum after the first peak, on the finer steps. A peak under 0.8 doesn't count, and a pair is left out unless g(r), smoothed, then falls to under 1 and under 0.6 of the peak within the range gathered.

| T (K) | Pair | Peak (Å) | Height | Minimum (Å) | Of the second round the first | Of the first round the second |
| --- | --- | --- | --- | --- | --- | --- |
| 300 | Pd–Pd | 2.73 | 21.7 | 3.25 | 11.00 | 11.00 |
| 975 | Pd–Pd | 2.73 | 12.1 | 3.40 | 11.01 | 11.01 |
| 1650 | Pd–Pd | 2.73 | 9.0 | 3.45 | 11.06 | 11.06 |
| 2300 | Pd–Pd | 2.73 | 7.2 | 3.60 | 11.42 | 11.42 |
| 300 | Pd–Os | 2.73 | 1.4 | 3.15 | 1.00 | 0.60 |
| 300 | Os–Os | 2.73 | 16.7 | 3.15 | 11.40 | 11.40 |
| 975 | Os–Os | 2.73 | 11.0 | 3.35 | 11.40 | 11.40 |
| 1650 | Os–Os | 2.73 | 8.7 | 3.35 | 11.40 | 11.40 |
| 2300 | Os–Os | 2.73 | 7.2 | 3.40 | 11.41 | 11.41 |
| 2975 | Os–Os | 2.73 | 6.5 | 3.40 | 11.34 | 11.34 |

### Vibrational spectra

Each element's spectrum is the power of the Fourier transform of its velocities, in overlapping windows of 4 ps, with the frequencies corrected for the time step. For comparison the 1440 harmonic modes of the same box were found at 0 K by finite displacements, up to 7.2 THz, and none is imaginary beyond 0.3i THz. The difference between the two is from expansion and anharmonic motion.

The spectrum of Pd in 1/THz, smoothed by a Gaussian of σ = 0.15 THz, up to 8.1 THz and without the empty rows:

| THz | Harmonic | 300 K | 975 K | 1650 K | 2300 K | 2975 K |
| --- | --- | --- | --- | --- | --- | --- |
| 0.12 | 0.003 | 0.000 | 0.000 | 0.001 | 0.005 | 0.123 |
| 0.38 | 0.001 | 0.002 | 0.003 | 0.008 | 0.010 | 0.125 |
| 0.62 | 0.007 | 0.007 | 0.007 | 0.015 | 0.017 | 0.127 |
| 0.88 | 0.008 | 0.008 | 0.008 | 0.014 | 0.030 | 0.135 |
| 1.12 | 0.002 | 0.013 | 0.013 | 0.021 | 0.054 | 0.144 |
| 1.38 | 0.014 | 0.031 | 0.035 | 0.045 | 0.082 | 0.150 |
| 1.62 | 0.032 | 0.046 | 0.068 | 0.073 | 0.109 | 0.152 |
| 1.88 | 0.059 | 0.058 | 0.084 | 0.089 | 0.129 | 0.154 |
| 2.12 | 0.057 | 0.071 | 0.085 | 0.102 | 0.143 | 0.156 |
| 2.38 | 0.058 | 0.092 | 0.099 | 0.128 | 0.161 | 0.157 |
| 2.62 | 0.087 | 0.110 | 0.124 | 0.166 | 0.182 | 0.157 |
| 2.88 | 0.125 | 0.138 | 0.170 | 0.204 | 0.200 | 0.154 |
| 3.12 | 0.175 | 0.206 | 0.226 | 0.234 | 0.214 | 0.152 |
| 3.38 | 0.246 | 0.260 | 0.255 | 0.253 | 0.221 | 0.151 |
| 3.62 | 0.280 | 0.273 | 0.259 | 0.258 | 0.218 | 0.148 |
| 3.88 | 0.280 | 0.273 | 0.255 | 0.244 | 0.204 | 0.141 |
| 4.12 | 0.278 | 0.262 | 0.241 | 0.213 | 0.182 | 0.133 |
| 4.38 | 0.257 | 0.233 | 0.213 | 0.188 | 0.164 | 0.129 |
| 4.62 | 0.207 | 0.193 | 0.193 | 0.177 | 0.157 | 0.129 |
| 4.88 | 0.180 | 0.173 | 0.183 | 0.171 | 0.157 | 0.125 |
| 5.12 | 0.188 | 0.176 | 0.169 | 0.167 | 0.160 | 0.117 |
| 5.38 | 0.176 | 0.173 | 0.164 | 0.170 | 0.164 | 0.111 |
| 5.62 | 0.162 | 0.179 | 0.181 | 0.176 | 0.159 | 0.106 |
| 5.88 | 0.199 | 0.212 | 0.202 | 0.173 | 0.149 | 0.097 |
| 6.12 | 0.275 | 0.250 | 0.203 | 0.156 | 0.133 | 0.087 |
| 6.38 | 0.286 | 0.237 | 0.175 | 0.133 | 0.113 | 0.076 |
| 6.62 | 0.206 | 0.158 | 0.128 | 0.103 | 0.090 | 0.066 |
| 6.88 | 0.109 | 0.080 | 0.079 | 0.072 | 0.068 | 0.059 |
| 7.12 | 0.036 | 0.034 | 0.043 | 0.049 | 0.053 | 0.052 |
| 7.38 | 0.005 | 0.013 | 0.026 | 0.034 | 0.043 | 0.043 |
| 7.62 | 0.000 | 0.007 | 0.018 | 0.025 | 0.034 | 0.037 |
| 7.88 | 0.000 | 0.005 | 0.014 | 0.020 | 0.028 | 0.032 |
| 8.12 | 0.000 | 0.004 | 0.011 | 0.016 | 0.023 | 0.027 |

The spectrum of Os in 1/THz, smoothed by a Gaussian of σ = 0.15 THz, up to 8.1 THz and without the empty rows:

| THz | Harmonic | 300 K | 975 K | 1650 K | 2300 K | 2975 K |
| --- | --- | --- | --- | --- | --- | --- |
| 0.12 | 0.005 | 0.000 | 0.000 | 0.000 | 0.001 | 0.003 |
| 0.38 | 0.001 | 0.001 | 0.002 | 0.004 | 0.002 | 0.007 |
| 0.62 | 0.004 | 0.005 | 0.006 | 0.007 | 0.004 | 0.011 |
| 0.88 | 0.004 | 0.005 | 0.005 | 0.006 | 0.006 | 0.014 |
| 1.12 | 0.001 | 0.005 | 0.006 | 0.006 | 0.009 | 0.020 |
| 1.38 | 0.006 | 0.010 | 0.014 | 0.009 | 0.014 | 0.030 |
| 1.62 | 0.006 | 0.011 | 0.016 | 0.014 | 0.023 | 0.045 |
| 1.88 | 0.007 | 0.012 | 0.023 | 0.025 | 0.037 | 0.061 |
| 2.12 | 0.021 | 0.023 | 0.038 | 0.041 | 0.051 | 0.077 |
| 2.38 | 0.036 | 0.037 | 0.048 | 0.051 | 0.061 | 0.096 |
| 2.62 | 0.047 | 0.043 | 0.051 | 0.058 | 0.079 | 0.123 |
| 2.88 | 0.047 | 0.047 | 0.060 | 0.078 | 0.115 | 0.156 |
| 3.12 | 0.062 | 0.077 | 0.099 | 0.126 | 0.169 | 0.200 |
| 3.38 | 0.121 | 0.135 | 0.163 | 0.201 | 0.241 | 0.250 |
| 3.62 | 0.193 | 0.196 | 0.229 | 0.276 | 0.291 | 0.278 |
| 3.88 | 0.254 | 0.244 | 0.278 | 0.310 | 0.298 | 0.276 |
| 4.12 | 0.288 | 0.269 | 0.285 | 0.302 | 0.292 | 0.269 |
| 4.38 | 0.283 | 0.274 | 0.269 | 0.291 | 0.289 | 0.273 |
| 4.62 | 0.292 | 0.266 | 0.270 | 0.299 | 0.292 | 0.269 |
| 4.88 | 0.285 | 0.274 | 0.293 | 0.312 | 0.287 | 0.246 |
| 5.12 | 0.298 | 0.300 | 0.320 | 0.298 | 0.263 | 0.229 |
| 5.38 | 0.313 | 0.305 | 0.306 | 0.262 | 0.248 | 0.226 |
| 5.62 | 0.305 | 0.290 | 0.264 | 0.257 | 0.256 | 0.216 |
| 5.88 | 0.258 | 0.274 | 0.271 | 0.270 | 0.231 | 0.172 |
| 6.12 | 0.256 | 0.310 | 0.290 | 0.210 | 0.148 | 0.112 |
| 6.38 | 0.320 | 0.318 | 0.207 | 0.103 | 0.073 | 0.069 |
| 6.62 | 0.231 | 0.185 | 0.081 | 0.041 | 0.039 | 0.047 |
| 6.88 | 0.049 | 0.049 | 0.023 | 0.022 | 0.026 | 0.034 |
| 7.12 | 0.003 | 0.007 | 0.011 | 0.016 | 0.020 | 0.027 |
| 7.38 | 0.000 | 0.003 | 0.008 | 0.013 | 0.017 | 0.022 |
| 7.62 | 0.000 | 0.002 | 0.007 | 0.011 | 0.014 | 0.018 |
| 7.88 | 0.000 | 0.002 | 0.006 | 0.009 | 0.012 | 0.016 |
| 8.12 | 0.000 | 0.002 | 0.005 | 0.008 | 0.011 | 0.014 |

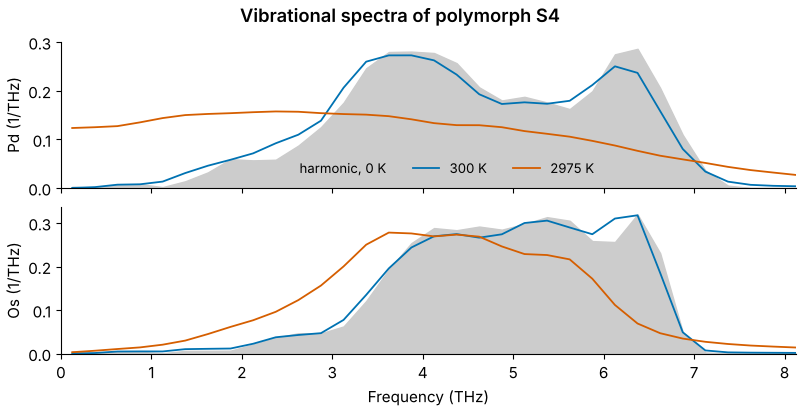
Each element's vibrational spectrum in polymorph S4, from its velocities at 300 and 2975 K, over the harmonic spectrum of the same box at 0 K (grey). Each curve has an area of 1.

Each element's mean frequency is the first moment of its spectrum before smoothing, from 0.2 THz to a quarter above the highest harmonic mode. Broad tails count in it, so it can rise while the peaks fall. The table has it in THz, with the error from the scatter between parts of the run, and its change from the harmonic one.

| Element | Harmonic | 300 K | 975 K | 1650 K | 2300 K | 2975 K |
| --- | --- | --- | --- | --- | --- | --- |
| Pd | 4.63 | 4.51 ± 0.02 (−2.7%) | 4.43 ± 0.02 (−4.4%) | 4.30 ± 0.02 (−7.2%) | 4.15 ± 0.01 (−10.4%) | 3.55 ± 0.02 (−23.4%) |
| Os | 4.95 | 4.95 ± 0.01 (−0.0%) | 4.78 ± 0.01 (−3.6%) | 4.63 ± 0.01 (−6.5%) | 4.51 ± 0.01 (−8.9%) | 4.33 ± 0.01 (−12.6%) |

Further known sources of error: the dynamics' short sampling or drift.
